# Simulated properties of SrVPo3, polymorph S11

The nominal charges in SrVPo3 are Sr +2, V +4 and Po -2. A structure search gave the polymorphs and their orderings their names. PET-MAD and PET-OMat are open learned potentials, and are named wherever they're used. Our DFT code, like VASP, is a plane-wave DFT code. These logs supplement a report on the compound, whose other calculations supply the inputs that aren't derived here.

S11, an ordered state, as partly relaxed in r²SCAN+rVV10 with no U, in fractional coordinates:
P1; a 9.530, b 14.501, c 15.030, α 89.8, β 89.8, γ 71.5
Sr 0.187 0.899 0.190
Sr 0.669 0.904 0.197
Sr 0.334 0.062 0.814
Sr 0.522 0.728 0.831
Sr 0.506 0.226 0.196
Sr 0.016 0.228 0.194
Sr 0.673 0.397 0.829
Sr 0.850 0.060 0.823
Sr 0.851 0.563 0.196
Sr 0.351 0.563 0.193
Sr 0.005 0.729 0.827
Sr 0.188 0.394 0.825
V 0.951 0.891 0.415
V 0.099 0.065 0.419
V 0.713 0.819 0.591
V 0.468 0.299 0.590
V 0.318 0.397 0.435
V 0.592 0.385 0.426
V 0.006 0.196 0.587
V 0.803 0.646 0.584
V 0.581 0.730 0.426
V 0.851 0.728 0.428
V 0.396 0.474 0.590
V 0.155 0.928 0.586
Po 0.929 0.895 0.015
Po 0.769 0.733 0.011
Po 0.294 0.066 0.571
Po 0.504 0.726 0.601
Po 0.516 0.215 0.429
Po 0.638 0.912 0.432
Po 0.524 0.728 0.243
Po 0.316 0.065 0.276
Po 0.678 0.896 0.755
Po 0.177 0.889 0.770
Po 0.597 0.064 0.010
Po 0.434 0.898 0.009
Po 0.262 0.233 0.010
Po 0.096 0.061 0.005
Po 0.696 0.380 0.599
Po 0.879 0.051 0.555
Po 0.825 0.546 0.429
Po 0.988 0.266 0.422
Po 0.878 0.053 0.285
Po 0.674 0.390 0.251
Po 0.005 0.232 0.767
Po 0.516 0.225 0.758
Po 0.934 0.399 0.011
Po 0.765 0.227 0.015
Po 0.599 0.558 0.011
Po 0.426 0.392 0.008
Po 0.020 0.741 0.571
Po 0.165 0.399 0.589
Po 0.254 0.859 0.420
Po 0.374 0.572 0.433
Po 0.191 0.402 0.272
Po 0.002 0.737 0.275
Po 0.348 0.561 0.753
Po 0.849 0.564 0.752
Po 0.263 0.726 0.008
Po 0.096 0.564 0.013
Sr has 9 Po at 3.29–4.05 Å; V has 4 to 6 Po at 2.66–3.11 Å; V–V contacts of 2.37–2.89 Å; Po–Po contacts of 3.16–3.23 Å.
By those neighbours, the Sr polyhedra share corners, edges and faces with one another and form sheets; the V polyhedra share corners, edges and faces with one another and form isolated groups and chains. All the bonds between cations and anions together form a three-dimensional network.

A calculation below may use another cell or other axes, or relax the structure again.

## Magnetism of SrVPo3, polymorph S11

These runs look for the magnetic ground state. They fix a Hubbard U, try several fillings of the open shells, and go on to compare spin orders where there are any to compare.

Starting structure, polymorph S11, from a relaxation in r²SCAN+rVV10 that didn't meet its tolerances
atoms  volume (Å³ an atom)
60     32.828

Our DFT code, linear response in r²SCAN+U, polymorph S11, in a first state, with U in = V 4.0 eV, cell repeated 1×1×1
Crystal: 60 atoms, lattice volume = 1969.707 Å³
V (atom 0 and its equivalents): n₀ = 3.6823, χ₀ = -0.2861 eV⁻¹, χ = -0.1315 eV⁻¹, U = 4.118 eV
V (atom 1 and its equivalents): n₀ = 3.7204, χ₀ = -0.3301 eV⁻¹, χ = -0.1361 eV⁻¹, U = 4.326 eV
V (atom 2 and its equivalents): n₀ = 3.7093, χ₀ = -0.4353 eV⁻¹, χ = -0.1555 eV⁻¹, U = 4.158 eV
V (atom 3 and its equivalents): n₀ = 3.6785, χ₀ = -0.4275 eV⁻¹, χ = -0.1592 eV⁻¹, U = 3.962 eV
V (atom 4 and its equivalents): n₀ = 3.7186, χ₀ = -0.3952 eV⁻¹, χ = -0.1515 eV⁻¹, U = 4.088 eV
V (atom 5 and its equivalents): n₀ = 3.6648, χ₀ = -0.3779 eV⁻¹, χ = -0.1484 eV⁻¹, U = 4.106 eV
V (atom 6 and its equivalents): n₀ = 3.6475, χ₀ = -0.3669 eV⁻¹, χ = -0.1457 eV⁻¹, U = 4.139 eV
V (atom 7 and its equivalents): n₀ = 3.7172, χ₀ = -0.4427 eV⁻¹, χ = -0.1559 eV⁻¹, U = 4.184 eV
(the other sites' lines are left out, though they count in each element's mean)

Our DFT code, linear response in r²SCAN+U, polymorph S11, in the lowest state of the search below, with U in = V 4.12 eV, cell repeated 1×1×1
Crystal: 60 atoms, lattice volume = 1969.707 Å³
V (atom 0 and its equivalents): n₀ = 3.6751, χ₀ = -0.2724 eV⁻¹, χ = -0.1298 eV⁻¹, U = 4.040 eV
V (atom 1 and its equivalents): n₀ = 3.7118, χ₀ = -0.3062 eV⁻¹, χ = -0.1341 eV⁻¹, U = 4.198 eV
V (atom 2 and its equivalents): n₀ = 3.7022, χ₀ = -0.4294 eV⁻¹, χ = -0.1549 eV⁻¹, U = 4.150 eV
V (atom 3 and its equivalents): n₀ = 3.6549, χ₀ = -0.3927 eV⁻¹, χ = -0.1537 eV⁻¹, U = 3.985 eV
V (atom 4 and its equivalents): n₀ = 3.6115, χ₀ = -0.3772 eV⁻¹, χ = -0.1499 eV⁻¹, U = 4.049 eV
V (atom 5 and its equivalents): n₀ = 3.6497, χ₀ = -0.3525 eV⁻¹, χ = -0.1464 eV⁻¹, U = 4.009 eV
V (atom 6 and its equivalents): n₀ = 3.6387, χ₀ = -0.3440 eV⁻¹, χ = -0.1417 eV⁻¹, U = 4.150 eV
V (atom 7 and its equivalents): n₀ = 3.7076, χ₀ = -0.4341 eV⁻¹, χ = -0.1554 eV⁻¹, U = 4.159 eV
(the other sites' lines are left out, though they count in each element's mean)



Occupation-matrix control in r²SCAN+U, polymorph S11, V with 1 electrons: 5 of 5 starts converged (the shell has 5 high-spin fillings), and the lowest 5 are listed
start            above lowest (eV an ion)  gap (eV)  moments (μB)
↑ xy, ↓ none     0.0000                    0.08      V |m| 2.34 to 2.70 Po |m| 0.01 to 0.31
↑ yz, ↓ none     0.0006                    0.06      V |m| 2.34 to 2.69 Po |m| 0.01 to 0.32
↑ z2, ↓ none     0.0104                    0.09      V |m| 0.52 to 2.67 Po |m| 0.00 to 0.37
↑ x2-y2, ↓ none  0.1117                    0.13      V |m| 0.52 to 2.70 Po |m| 0.01 to 0.32
↑ xz, ↓ none     0.1162                    0.07      V |m| 0.46 to 2.69 Po |m| 0.00 to 0.32

The routes to the ground state at that U, polymorph S11. Each is named for its start, which the run is free to leave. The fillings tried have the nominal charge's count of electrons, or one within an electron of it. Where none of them beat the state that the search began with, an element's lowest filling is that state's
route                          E (eV)         gap (eV)  moments (μB)
lowest of all                  -686250.82241  0.079     V |m| 2.34 to 2.70 Po |m| 0.01 to 0.31
each element's lowest filling  -686250.82236  0.079     V |m| 2.35 to 2.70 Po |m| 0.01 to 0.31
Our code's search              -686250.77952  0.059     V |m| 2.35 to 2.69 Po |m| 0.01 to 0.34
U-ramping                      not converged            none

Unlike fillings after relaxation of the cell and atoms in r²SCAN+U+D4, polymorph S11. The spin orders are calculated on filling 1
state                      atoms  volume (Å³ an atom)  space group  E (eV)         gap (eV)  moments (μB)
filling 1                  60     34.432               P1           -686286.90533  0.0       V |m| 2.76 to 2.81 Po |m| 0.00 to 0.24
filling 2 (stopped short)  60     34.282               P1           -686281.36481  0.0       V |m| 0.88 to 2.78 Po |m| 0.00 to 0.29

The primitive cell to which the supercells and wavevectors below refer, and its spins, polymorph S11
a =   9.3443  -0.0376  -0.1015  (Å; length 9.345)
b =   4.4572  13.6931  -0.3817  (Å; length 14.405)
c =  -0.1053  -0.3368  16.1340  (Å; length 16.138)
element  fractional position   moment (μB)
V        0.8969 0.9358 0.4018  +2.76
V        0.1335 0.0637 0.4259  +2.78
V        0.7017 0.8503 0.6057  +2.77
V        0.4734 0.2194 0.5848  +2.81
V        0.1792 0.4043 0.4076  +2.78
V        0.6831 0.4095 0.4118  +2.78
V        0.9567 0.2418 0.5931  +2.77
V        0.8545 0.5590 0.6004  +2.79
V        0.5309 0.7059 0.4198  +2.81
V        0.0547 0.6913 0.4250  +2.79
V        0.3464 0.5494 0.5982  +2.79
V        0.1991 0.8750 0.6022  +2.81

Collinear spin orders in r²SCAN+U, polymorph S11: the lowest 14 of 37, each against parallel spins in its own supercell (rows of the matrix on the primitive cell)
supercell    spins         above parallel (meV a primitive cell)  gap (eV)
100/010/001  uduuuuuddddu  -129.429                               0.00
100/010/001  uduuuuuddduu  -105.954                               0.00
100/010/001  udduuuuuddud  -96.960                                0.00
100/010/001  ududdddduudu  -96.701                                0.00
100/010/001  udduuuuudduu  -83.770                                0.00
100/010/001  ududddduuuuu  -80.376                                0.00
100/010/001  uddduuuuddud  -78.014                                0.00
100/010/001  uduuuuuudduu  -74.218                                0.00
100/010/001  uuduuududdud  -57.923                                0.00
100/010/001  udduduuddddd  -40.223                                0.00
100/010/001  uduuduuudduu  -36.326                                0.00
100/010/001  uddduduududd  -14.783                                0.00
100/010/001  uuuduududddu  -7.243                                 0.00
100/010/001  udduddudduuu  -1.245                                 0.00

The order that is called the lowest from here on, polymorph S11
uduuuuuddddu in 100/010/001

Heisenberg fit, E = −Σ J s·s′ over pairs of unit spins within 13.5 Å, polymorph S11: 37 orders, rms energy 54.721 meV, rms miss of an order that is left out 20.832 meV
pair  distance (Å)  pairs a cell  J (meV)         error (meV)
V–V   3.29–3.41     2             -13.651         2.599
V–V   3.67–3.67     1             -3.187          3.742
V–V   3.94–4.06     5             -5.739          1.060
V–V   4.14–4.34     10            1.622           0.793
V–V   4.34–4.53     9             2.098           0.952
V–V   4.56–4.76     7             4.001           0.983
V–V   4.77–4.83     4             2.331           1.772
V–V   5.02–5.11     4             1.150           1.417
V–V   5.35–5.51     5             1.274           1.121
V–V   5.63–5.63     1             not determined
V–V   5.85–6.03     3             not determined
V–V   6.06–6.25     5             not determined
V–V   6.26–6.42     6             not determined
V–V   6.49–6.56     4             not determined
V–V   6.75–6.87     4             not determined
V–V   6.99–7.08     2             not determined
V–V   7.24–7.40     7             not determined
V–V   7.45–7.63     8             not determined
V–V   7.65–7.85     5             not determined
V–V   7.86–8.04     9             not determined
V–V   8.08–8.21     6             not determined
V–V   8.32–8.48     7             not determined
V–V   8.64–8.84     8             not determined
V–V   8.84–9.02     3             not determined
V–V   9.06–9.25     6             not determined
V–V   9.28–9.39     17            not determined
V–V   9.52–9.72     8             not determined
V–V   9.74–9.94     8             not determined
V–V   9.98–10.18    10            not determined
V–V   10.20–10.39   10            not determined
V–V   10.41–10.57   5             not determined
V–V   10.61–10.81   11            not determined
V–V   10.84–11.01   6             not determined
V–V   11.06–11.20   5             not determined
V–V   11.30–11.45   10            not determined
V–V   11.62–11.81   3             not determined
V–V   11.84–12.04   8             not determined
V–V   12.04–12.24   16            not determined
V–V   12.26–12.44   15            not determined
V–V   12.46–12.62   7             not determined
V–V   12.73–12.92   7             not determined
V–V   12.93–13.10   7             not determined
V–V   13.19–13.38   13            not determined
V–V   13.39–13.50   8             not determined

Our DFT code, HSE06, polymorph S11, the lowest order, run in supercell 100/010/001
Crystal: 60 atoms, lattice volume = 2065.893 Å³
Magnetization: 5.9670 μB (572.9835 up, 567.0165 down)
Absolute magnetization: 40.5942 μB (∫|ρ↑−ρ↓|, with the PAW one-centre terms)
E sigma→0 (E₀):  -685804.370967 eV

Our DFT code, HSE06, polymorph S11, a rival (uduuuuuddduu in 100/010/001), run in supercell 100/010/001
Crystal: 60 atoms, lattice volume = 2065.893 Å³
Magnetization: 11.4931 μB (575.7466 up, 564.2534 down)
Absolute magnetization: 40.3402 μB (∫|ρ↑−ρ↓|, with the PAW one-centre terms)
E sigma→0 (E₀):  -685804.313702 eV

Classical Monte Carlo on the fitted couplings, without anisotropy, polymorph S11. Those that aren't determined keep the damped fit's own values. The order parameter m is the root of the spins' share in their strongest wavevector, and the other columns are the largest cell's. χ is from the net moment's mean square with nothing subtracted, so in a cell with a net moment it grows with the cell
T (K)  m, 192 spins  m, 1152 spins  m, 4320 spins  C (k_B a spin)  χ (μB/T a spin)  net moment / saturation  wavevector
2      0.620         0.595          0.383          1.08            10.9             0.054                    0 0 0.5
3.62   0.646         0.476          0.491          1.14            5.17             0.049                    0 0 0.5
4.81   0.653         0.411          0.349          1.04            5.49             0.058                    0 0 0.333
5.95   0.594         0.460          0.396          0.91            1.54             0.033                    0 0 0.333
7.89   0.634         0.434          0.359          0.96            1.52             0.039                    0 0 0.333
10     0.616         0.456          0.307          1.08            1.12             0.035                    0 0 0.333
12.9   0.602         0.438          0.317          1.13            1.47             0.049                    0 0 0.167
17.2   0.584         0.376          0.292          1.29            0.856            0.043                    0 0 0.167
21.2   0.533         0.378          0.255          1.11            0.61             0.038                    0 0 0.333
28.2   0.491         0.308          0.201          1.21            0.37             0.035                    0 0 0.333
37.4   0.428         0.238          0.139          1.05            0.118            0.022                    0 0 0.167
49.6   0.390         0.201          0.112          0.72            0.0518           0.017                    0 0 0.333

Peaks in that Monte Carlo, polymorph S11
spins  peak of m's variance (K)  maximum of smoothed C (K)  its height (k_B a spin)
192    17.69                     32.5                       1.41
1152   15.24                     28.2                       1.25
4320   5.94                      17.2                       1.23
peak of m's variance for 8 sets of couplings drawn from the fit's errors, each cooled through half as many temperatures, 192 spins (K): 14.0, 26.95, 16.15, 30.33, 8.31, 5.39, 4.36, 12.82
their standard deviation (K): 9.52
m at the lowest temperature (2 K), from the smallest cell to the largest: 0.620, 0.595, 0.383
the largest cell's strongest wavevector at the 12 temperatures below the peak: 0 0 0.5 at 6; 0 0 0.333 at 5; 0 0 0.167 at 1
its highest m there: 0.491, too low to establish an order with one wavevector
m stays large well above the peak of its variance, so that peak may lie below the temperature at which the order is lost

The lowest order after its own relaxation in r²SCAN+U+D4, polymorph S11
state         atoms  volume (Å³ an atom)  space group  E (eV)         gap (eV)  moments (μB)
lowest order  60     34.501               P1           -686287.25639  0.0       V |m| 2.77 to 2.85



Our DFT code, the lowest of the runs with spin–orbit coupling, polymorph S11. Fully relativistic potentials give this energy a zero of its own.
r²SCAN+U gives a shell that isn't half full too little orbital moment, in an f shell by several times, so its orbital and total moments here are unreliable
Magnetization: |M| = 6.0384 μB,  M = (+4.9728, -3.3789, +0.5623) μB
E sigma→0 (E₀):  -683982.640696 eV
--- Hubbard shell moments (per corrected site; Tr N in electrons; μ in μ_B) ---
  shell 0 (V): Tr N=3.5448  μ_S=(+2.4990, -1.7155, +0.2978)  μ_L=(+0.0068, -0.0293, -0.0137)  μ=(+2.5059, -1.7448, +0.2841)
  shell 1 (V): Tr N=3.5397  μ_S=(-2.5219, +1.7266, -0.3009)  μ_L=(-0.0246, +0.0071, +0.0074)  μ=(-2.5465, +1.7336, -0.2935)
  shell 2 (V): Tr N=3.5005  μ_S=(+2.5387, -1.7418, +0.3040)  μ_L=(+0.0180, -0.0124, -0.0065)  μ=(+2.5566, -1.7542, +0.2975)
  shell 3 (V): Tr N=3.4881  μ_S=(+2.5211, -1.7308, +0.3023)  μ_L=(+0.0218, -0.0135, -0.0117)  μ=(+2.5429, -1.7444, +0.2907)
  shell 4 (V): Tr N=3.5662  μ_S=(+2.5410, -1.7417, +0.3027)  μ_L=(+0.0404, -0.0385, +0.0088)  μ=(+2.5814, -1.7802, +0.3115)
  (the other shells' lines are left out)

On the structure relaxed in HSE06+D4, polymorph S11 (60 atoms, P1, 32.185 Å³ an atom). The gaps are between the points of a coarse k-mesh, and so are upper limits
method and order          E (eV)         gap (eV)  net moment (μB)  moments (μB)
HSE06+D4, lowest order    -685826.9108   0.0       6.0              V |m| 2.59 to 2.72
HSE06+D4, parallel spins  -685826.29739  0.0       35.0             V |m| 2.62 to 2.69

The lowest order's own cell after that relaxation, and its moments over 0.3 μB, polymorph S11
a =   9.2425  -0.0622  -0.1021  (Å; length 9.243)
b =   4.3693  13.2521  -0.4680  (Å; length 13.962)
c =  -0.1092  -0.4362  15.7465  (Å; length 15.753)
element  fractional position   moment (μB)
V        0.9037 0.9238 0.4054  +2.59
V        0.1244 0.0585 0.4395  -2.64
V        0.7362 0.8601 0.5962  +2.67
V        0.4399 0.2257 0.5860  +2.67
V        0.1710 0.4179 0.4097  +2.67
V        0.6751 0.4243 0.4180  +2.69
V        0.9306 0.2270 0.5964  +2.63
V        0.8570 0.5709 0.5949  -2.71
V        0.5314 0.7056 0.4167  -2.72
V        0.0509 0.6979 0.4254  -2.64
V        0.3723 0.5694 0.5935  -2.70
V        0.2154 0.8727 0.5997  +2.69

### Limits

An order is the lowest only among the collinear ones that were tried, and on the one state of the open shells that they started from. Any temperature is for classical spins with fitted couplings. For an open f shell that isn't half filled, those leave out the shell's large anisotropy, and the temperature is no prediction.

## Thermal expansion and heat capacity of polymorph S11

The potential here is PET-MAD (pet-mad-s v1.6.0), an open one that learned r²SCAN and covers these elements. It has no spin–orbit coupling, and no bar covers that. Po is given a mass of 208.98, and the heat and damage of radioactive decay are left out.

A harmonic crystal doesn't expand. A real one does because its frequencies change with strain, so that straining it can lower the phonons' free energy at the cost of some elastic energy. Two routes are taken. The first expands to first order about the static structure, which gives every direction. The second finds the least of the free energy over several volumes, which also gives the bulk modulus against temperature, but it keeps the static shape of the cell at each volume. Neither includes the change of frequency that the phonons' own amplitudes bring.

### Polymorph S11

The structure (P1, 60 atoms) was taken from DFT and relaxed again in PET-MAD, since phonons need a structure at rest in the forces that are used. Its volume went from 32.828 to 32.656 Å³ per atom, a change of −0.5%, and the furthest that an atom moved within the cell was 0.816 Å. The conventional cell is then a = 9.492, b = 14.879 and c = 14.548 Å, with α = 89.5°, β = 90.0° and γ = 72.5°.

The force constants come from moving each of the 60 atoms of the primitive cell by ±0.02 Å along three axes, in a supercell of 240 atoms whose shortest repeat is 20.3 Å. On a mesh of 8×6×6 wave vectors, which avoids Γ, the frequencies reach 11.60 THz and average 2.99 THz. The lowest is 0.10 THz, so none is imaginary.

The mesh's modes are spread as follows, per atom of the crystal. Each mode is divided among the elements by their shares of its kinetic energy.

| Frequency (THz) | All | V | Sr | Po |
| --- | --- | --- | --- | --- |
| 0.00 to 0.39 | 0.0112 | 0.0009 | 0.0011 | 0.0093 |
| 0.39 to 0.77 | 0.1284 | 0.0110 | 0.0069 | 0.1105 |
| 0.77 to 1.16 | 0.1991 | 0.0108 | 0.0172 | 0.1711 |
| 1.16 to 1.55 | 0.3951 | 0.0104 | 0.0431 | 0.3417 |
| 1.55 to 1.93 | 0.4601 | 0.0112 | 0.0399 | 0.4090 |
| 1.93 to 2.32 | 0.3169 | 0.0095 | 0.0308 | 0.2766 |
| 2.32 to 2.71 | 0.2838 | 0.0064 | 0.1056 | 0.1718 |
| 2.71 to 3.09 | 0.2925 | 0.0045 | 0.1543 | 0.1336 |
| 3.09 to 3.48 | 0.3056 | 0.0042 | 0.1952 | 0.1062 |
| 3.48 to 3.87 | 0.0074 | 0.0002 | 0.0026 | 0.0047 |
| 3.87 to 4.25 | 0.0167 | 0.0142 | 0.0001 | 0.0024 |
| 4.25 to 4.64 | 0.0167 | 0.0141 | 0.0007 | 0.0019 |
| 4.64 to 5.03 | 0.0500 | 0.0406 | 0.0007 | 0.0087 |
| 5.03 to 5.41 | 0.1000 | 0.0882 | 0.0006 | 0.0112 |
| 5.41 to 5.80 | 0.0167 | 0.0156 | 0.0000 | 0.0011 |
| 5.80 to 6.19 | 0.0500 | 0.0465 | 0.0001 | 0.0034 |
| 6.19 to 6.57 | 0.0500 | 0.0432 | 0.0003 | 0.0065 |
| 6.57 to 6.96 | 0.0667 | 0.0549 | 0.0002 | 0.0116 |
| 6.96 to 7.35 | 0.0333 | 0.0286 | 0.0001 | 0.0046 |
| 7.35 to 7.73 | 0.0167 | 0.0137 | 0.0000 | 0.0029 |
| 7.73 to 8.12 | 0.0333 | 0.0302 | 0.0001 | 0.0030 |
| 8.12 to 8.51 | 0.0500 | 0.0453 | 0.0001 | 0.0046 |
| 8.51 to 8.89 | 0.0333 | 0.0310 | 0.0001 | 0.0023 |
| 9.28 to 9.67 | 0.0167 | 0.0160 | 0.0000 | 0.0006 |
| 10.44 to 10.83 | 0.0333 | 0.0326 | 0.0001 | 0.0007 |
| 11.21 to 11.60 | 0.0167 | 0.0165 | 0.0000 | 0.0001 |

#### Heat capacity and entropy

With x = hν/kT, a mode adds k·x²eˣ/(eˣ − 1)² to the heat capacity, k[x/(eˣ − 1) − ln(1 − e⁻ˣ)] to the entropy, and hν/2 + kT ln(1 − e⁻ˣ) to the free energy. These are averaged over the mesh, and given per atom. The mean square frequency is 13.77 THz², which corresponds to a Debye temperature of (h/k)·√(5⟨ν²⟩/3) = 230 K.

| T (K) | Free energy (meV) | Energy (meV) | Entropy (k) | Cv (k) | Cv (J/(g K)) |
| --- | --- | --- | --- | --- | --- |
| 0 | 18.53 | 18.53 | 0.0000 | 0.0000 | 0.0000 |
| 30 | 17.96 | 19.68 | 0.6639 | 1.1448 | 0.0622 |
| 40 | 17.22 | 20.84 | 1.0480 | 1.5238 | 0.0828 |
| 50 | 16.16 | 22.28 | 1.4193 | 1.8005 | 0.0978 |
| 75 | 12.19 | 26.67 | 2.2402 | 2.2315 | 0.1212 |
| 100 | 6.61 | 31.76 | 2.9181 | 2.4721 | 0.1343 |
| 125 | −0.30 | 37.25 | 3.4868 | 2.6195 | 0.1423 |
| 150 | −8.35 | 43.01 | 3.9734 | 2.7151 | 0.1474 |
| 200 | −27.26 | 54.97 | 4.7715 | 2.8256 | 0.1534 |
| 250 | −49.24 | 67.28 | 5.4088 | 2.8834 | 0.1566 |
| 300 | −73.72 | 79.78 | 5.9377 | 2.9170 | 0.1584 |
| 350 | −100.30 | 92.40 | 6.3891 | 2.9380 | 0.1596 |
| 400 | −128.69 | 105.09 | 6.7824 | 2.9520 | 0.1603 |
| 450 | −158.68 | 117.83 | 7.1307 | 2.9618 | 0.1608 |
| 500 | −190.09 | 130.61 | 7.4431 | 2.9689 | 0.1612 |
| 600 | −256.63 | 156.24 | 7.9853 | 2.9782 | 0.1617 |
| 700 | −327.48 | 181.93 | 8.4449 | 2.9839 | 0.1620 |
| 800 | −402.00 | 207.66 | 8.8436 | 2.9876 | 0.1622 |
| 900 | −479.76 | 233.42 | 9.1956 | 2.9902 | 0.1624 |
| 1000 | −560.38 | 259.19 | 9.5108 | 2.9920 | 0.1625 |

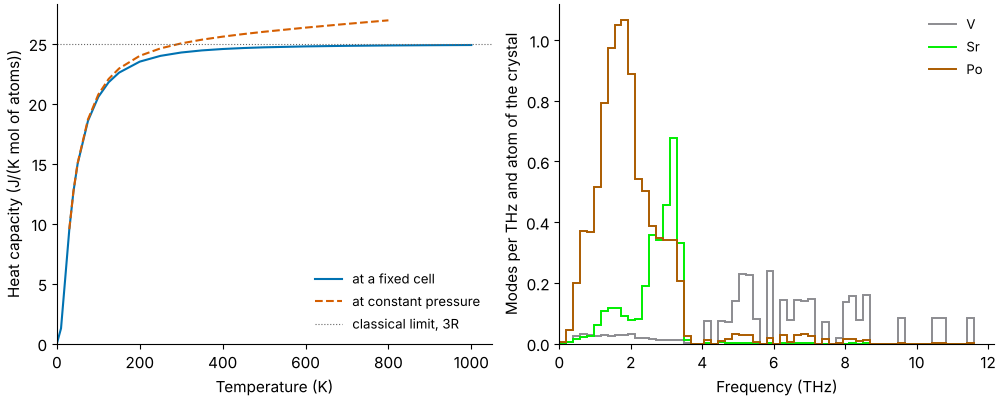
The lattice's heat capacity in S11 (left), and the density of the phonons from which it comes, divided among the elements by their shares of each mode's kinetic energy (right). The curve at constant pressure ends before the strain from warming passes 1.7% in the mean or 3% in one direction.

#### Stiffness

The cell was strained by ±0.6% in each of the six Voigt directions, with shears as engineering strains, and its atoms were relaxed each time. x, y and z are the Cartesian axes in which the conventional cell's unit vectors are a = (1.000, −0.004, −0.002), b = (0.304, 0.953, 0.002), c = (0.002, 0.006, 1.000). Stresses are in GPa, and positive in tension.

| Strain | xx | yy | zz | yz | xz | xy | Energy (meV/atom) | Largest shift (Å) |
| --- | --- | --- | --- | --- | --- | --- | --- | --- |
| +xx | 0.255 | 0.187 | 0.119 | −0.001 | −0.001 | 0.012 | 0.156 | 0.024 |
| −xx | −0.265 | −0.193 | −0.124 | 0.001 | 0.001 | −0.015 | 0.161 | 0.024 |
| +yy | 0.186 | 0.274 | 0.123 | 0.001 | −0.001 | 0.011 | 0.169 | 0.021 |
| −yy | −0.194 | −0.285 | −0.129 | −0.001 | 0.001 | −0.013 | 0.173 | 0.019 |
| +zz | 0.119 | 0.123 | 0.340 | −0.001 | −0.003 | 0.000 | 0.210 | 0.021 |
| −zz | −0.124 | −0.128 | −0.357 | 0.001 | 0.003 | 0.000 | 0.217 | 0.019 |
| +yz | −0.002 | 0.000 | −0.003 | 0.072 | 0.001 | −0.003 | 0.044 | 0.011 |
| −yz | 0.000 | −0.002 | −0.001 | −0.072 | −0.001 | 0.003 | 0.044 | 0.011 |
| +xz | −0.003 | −0.002 | −0.005 | 0.001 | 0.074 | 0.002 | 0.045 | 0.009 |
| −xz | 0.000 | 0.000 | 0.001 | −0.001 | −0.074 | −0.002 | 0.045 | 0.009 |
| +xy | 0.011 | 0.010 | −0.001 | −0.003 | 0.002 | 0.113 | 0.069 | 0.014 |
| −xy | −0.017 | −0.014 | −0.002 | 0.003 | −0.002 | −0.113 | 0.070 | 0.020 |

Each column of the stiffness is the difference between two such stresses over 0.012. So C₁₁ = (0.255 − (−0.265))/0.012 = 43.4 GPa. Making the matrix symmetric and giving it the relaxed structure's symmetry changes no entry by more than 0.1 GPa.

| C (GPa) | xx | yy | zz | yz | xz | xy |
| --- | --- | --- | --- | --- | --- | --- |
| xx | 43.4 | 31.7 | 20.3 | −0.1 | −0.2 | 2.3 |
| yy | 31.7 | 46.6 | 21.0 | 0.1 | −0.2 | 2.0 |
| zz | 20.3 | 21.0 | 58.1 | −0.1 | −0.5 | 0.0 |
| yz | −0.1 | 0.1 | −0.1 | 12.0 | 0.1 | −0.5 |
| xz | −0.2 | −0.2 | −0.5 | 0.1 | 12.3 | 0.3 |
| xy | 2.3 | 2.0 | 0.0 | −0.5 | 0.3 | 18.9 |

Its least eigenvalue is 11.9 GPa, so it resists every strain. Its inverse is the compliance S, and one over the sum of S's upper left nine entries is the static bulk modulus under even pressure, 32.5 GPa.

#### Grüneisen parameters

The force constants were calculated again in each of the twelve strained cells. A mode with eigenvector e and angular frequency ω then has γᵢ = −⟨e|∂D/∂εᵢ|e⟩/(2ω²) = −∂ln ω/∂εᵢ, where D is the dynamical matrix, and its volume parameter is the mean of γ along x, y and z. The optical modes at Γ are these. Modes within 0.005 THz share their mean. No separate long-range electric term is added to the phonons, so the splitting of longitudinal from transverse optical modes is missing at Γ and rough near it.

| Mode | THz | Mostly | γ xx | γ yy | γ zz | γ volume |
| --- | --- | --- | --- | --- | --- | --- |
| 4 | 0.58 | Po 86% | −2.89 | −8.48 | 10.52 | −0.28 |
| 5 | 0.64 | Po 86% | 9.02 | −0.43 | 1.42 | 3.34 |
| 6 | 0.66 | Po 93% | 2.35 | 2.49 | 3.90 | 2.91 |
| 7 | 0.72 | Po 88% | 2.63 | 2.08 | 4.41 | 3.04 |
| 8 | 0.74 | Po 90% | 0.62 | 1.73 | 3.64 | 1.99 |
| 9 | 0.79 | Po 87% | 1.64 | 1.93 | 4.67 | 2.75 |
| 10 | 0.85 | Po 83% | 1.56 | 2.18 | 4.28 | 2.67 |
| 11 | 0.87 | Po 80% | 1.92 | 1.07 | 4.98 | 2.65 |
| 12 | 0.88 | Po 84% | 0.77 | 1.08 | 3.35 | 1.74 |
| 13 | 0.91 | Po 88% | 1.05 | 0.33 | 3.56 | 1.65 |
| 14 | 0.95 | Po 78% | 1.32 | 0.92 | 2.67 | 1.64 |
| 15 | 0.96 | Po 81% | 1.34 | 2.12 | 2.50 | 1.99 |
| 16 | 1.12 | Po 83% | 0.55 | 0.81 | 3.34 | 1.57 |
| 17 | 1.15 | Po 85% | 1.64 | 1.96 | 2.61 | 2.07 |
| 18 | 1.15 | Po 84% | 1.64 | 1.96 | 2.61 | 2.07 |
| 19 | 1.19 | Po 80% | 1.79 | 1.76 | 3.02 | 2.19 |
| 20 | 1.22 | Po 84% | 1.52 | 1.64 | 2.41 | 1.86 |
| 21 | 1.23 | Po 86% | 1.55 | 1.59 | 1.78 | 1.64 |
| 22 | 1.26 | Po 84% | 1.90 | 1.96 | 2.07 | 1.98 |
| 23 | 1.26 | Po 86% | 1.90 | 1.96 | 2.07 | 1.98 |
| 24 | 1.29 | Po 84% | 3.13 | 3.30 | 2.60 | 3.01 |
| 25 | 1.30 | Po 85% | 2.41 | 2.21 | 2.26 | 2.29 |
| 26 | 1.30 | Po 84% | 2.41 | 2.21 | 2.26 | 2.29 |
| 27 | 1.32 | Po 85% | 3.40 | 2.93 | 2.17 | 2.84 |
| 28 | 1.33 | Po 90% | 2.07 | 1.57 | 2.20 | 1.95 |
| 29 | 1.34 | Po 88% | 1.58 | 1.63 | 2.13 | 1.78 |
| 30 | 1.34 | Po 84% | 1.58 | 1.63 | 2.13 | 1.78 |
| 31 | 1.36 | Po 90% | 1.44 | 1.58 | 2.57 | 1.86 |
| 32 | 1.37 | Po 91% | 3.46 | 3.68 | 2.38 | 3.18 |
| 33 | 1.38 | Po 92% | 1.45 | 1.34 | 2.41 | 1.74 |
| 34 | 1.40 | Po 88% | 1.58 | 1.37 | 1.93 | 1.63 |
| 35 | 1.42 | Po 91% | 0.58 | 0.45 | 2.37 | 1.13 |
| 36 | 1.42 | Po 88% | 1.76 | 1.70 | 1.44 | 1.63 |
| 37 | 1.43 | Po 88% | 1.76 | 1.70 | 1.44 | 1.63 |
| 38 | 1.44 | Po 92% | 0.80 | 1.00 | 2.60 | 1.47 |
| 39 | 1.46 | Po 92% | 2.39 | 2.65 | 2.23 | 2.42 |
| 40 | 1.47 | Po 91% | 2.04 | 2.11 | 1.84 | 2.00 |
| 41 | 1.50 | Po 87% | 1.78 | 1.78 | 2.04 | 1.87 |
| 42 | 1.50 | Po 90% | 1.67 | 1.35 | 1.55 | 1.52 |
| 43 | 1.51 | Po 88% | 1.57 | 1.33 | 1.83 | 1.58 |
| 44 | 1.52 | Po 89% | 1.45 | 1.30 | 1.62 | 1.46 |
| 45 | 1.53 | Po 85% | 1.19 | 1.08 | 1.30 | 1.19 |
| 46 | 1.54 | Po 88% | 1.03 | 1.24 | 2.02 | 1.43 |
| 47 | 1.56 | Po 89% | 1.28 | 1.07 | 2.25 | 1.54 |
| 48 | 1.58 | Po 90% | 1.59 | 1.46 | 1.81 | 1.62 |
| 49 | 1.59 | Po 87% | 1.48 | 1.35 | 1.82 | 1.55 |
| 50 | 1.60 | Po 87% | 1.20 | 1.24 | 2.01 | 1.48 |
| 51 | 1.61 | Po 90% | 1.42 | 1.33 | 2.18 | 1.64 |
| 52 | 1.63 | Po 92% | 1.83 | 1.82 | 1.67 | 1.77 |
| 53 | 1.65 | Po 90% | 1.27 | 1.54 | 1.63 | 1.48 |
| 54 | 1.66 | Po 90% | 1.05 | 1.35 | 1.84 | 1.41 |
| 55 | 1.67 | Po 91% | 1.57 | 1.33 | 1.66 | 1.52 |
| 56 | 1.68 | Po 92% | 1.44 | 1.53 | 1.62 | 1.53 |
| 57 | 1.69 | Po 84% | 1.52 | 1.48 | 1.64 | 1.55 |
| 58 | 1.70 | Po 86% | 1.33 | 1.28 | 1.92 | 1.51 |
| 59 | 1.72 | Po 89% | 1.38 | 1.52 | 1.39 | 1.43 |
| 60 | 1.75 | Po 91% | 1.30 | 1.25 | 1.63 | 1.39 |
| 61 | 1.75 | Po 88% | 1.30 | 1.25 | 1.63 | 1.39 |
| 62 | 1.76 | Po 90% | 1.09 | 1.11 | 2.15 | 1.45 |
| 63 | 1.79 | Po 88% | 1.42 | 1.23 | 1.68 | 1.45 |
| 64 | 1.80 | Po 89% | 0.73 | 0.95 | 2.03 | 1.24 |
| 65 | 1.83 | Po 89% | 1.37 | 1.51 | 1.77 | 1.55 |
| 66 | 1.83 | Po 89% | 1.37 | 1.51 | 1.77 | 1.55 |
| 67 | 1.84 | Po 87% | 1.06 | 1.25 | 1.58 | 1.30 |
| 68 | 1.86 | Po 89% | 1.17 | 1.31 | 1.80 | 1.43 |
| 69 | 1.86 | Po 89% | 1.17 | 1.31 | 1.80 | 1.43 |
| 70 | 1.87 | Po 93% | 0.53 | 0.80 | 2.31 | 1.21 |
| 71 | 1.88 | Po 91% | 0.50 | 1.03 | 2.01 | 1.18 |
| 72 | 1.91 | Po 90% | 1.23 | 1.23 | 1.86 | 1.44 |
| 73 | 1.92 | Po 87% | 0.28 | 0.73 | 2.46 | 1.16 |
| 74 | 1.93 | Po 91% | 0.68 | 0.91 | 2.43 | 1.34 |
| 75 | 1.94 | Po 87% | 0.31 | 0.53 | 1.46 | 0.77 |
| 76 | 1.96 | Po 93% | 1.41 | 1.37 | 1.74 | 1.51 |
| 77 | 1.99 | Po 89% | 1.26 | 1.15 | 1.82 | 1.41 |
| 78 | 1.99 | Po 88% | 1.26 | 1.15 | 1.82 | 1.41 |
| 79 | 2.00 | Po 89% | 1.44 | 1.27 | 1.81 | 1.51 |
| 80 | 2.01 | Po 88% | 0.68 | 0.83 | 1.86 | 1.12 |
| 81 | 2.02 | Po 89% | 2.13 | 1.81 | 1.61 | 1.85 |
| 82 | 2.04 | Po 84% | 0.98 | 0.86 | 2.04 | 1.29 |
| 83 | 2.07 | Po 90% | 1.29 | 1.27 | 1.64 | 1.40 |
| 84 | 2.08 | Po 88% | 0.88 | 0.83 | 1.96 | 1.22 |
| 85 | 2.11 | Po 90% | 1.45 | 1.24 | 2.15 | 1.61 |
| 86 | 2.13 | Po 85% | 0.63 | 0.60 | 1.48 | 0.90 |
| 87 | 2.14 | Po 86% | 0.47 | 0.53 | 1.77 | 0.93 |
| 88 | 2.19 | Po 87% | 0.48 | 0.50 | 1.56 | 0.85 |
| 89 | 2.20 | Po 79% | 1.15 | 1.02 | 1.68 | 1.28 |
| 90 | 2.28 | Po 77% | 0.71 | 0.92 | 1.69 | 1.11 |
| 91 | 2.31 | Po 92% | −0.04 | 0.00 | 2.76 | 0.91 |
| 92 | 2.32 | Po 81% | 0.59 | 0.49 | 2.31 | 1.13 |
| 93 | 2.35 | Po 83% | 0.71 | 0.81 | 1.87 | 1.13 |
| 94 | 2.36 | Po 86% | 0.25 | 0.49 | 2.01 | 0.91 |
| 95 | 2.38 | Po 73% | 0.80 | 1.00 | 2.09 | 1.30 |
| 96 | 2.40 | Po 66% | 1.66 | 1.54 | 2.23 | 1.81 |
| 97 | 2.45 | Po 55% | 1.76 | 1.55 | 1.92 | 1.74 |
| 98 | 2.47 | Sr 64% | 2.44 | 2.05 | 2.65 | 2.38 |
| 99 | 2.48 | Sr 50% | 1.85 | 1.89 | 2.21 | 1.98 |
| 100 | 2.51 | Po 50% | 2.32 | 2.20 | 2.03 | 2.18 |
| 101 | 2.52 | Po 51% | 1.80 | 2.05 | 2.57 | 2.14 |
| 102 | 2.56 | Po 53% | 2.08 | 2.03 | 2.10 | 2.07 |
| 103 | 2.57 | Sr 58% | 2.47 | 2.54 | 2.12 | 2.38 |
| 104 | 2.60 | Sr 52% | 2.59 | 2.54 | 1.75 | 2.29 |
| 105 | 2.63 | Sr 57% | 2.15 | 2.44 | 2.38 | 2.32 |
| 106 | 2.63 | Po 54% | 2.15 | 2.44 | 2.38 | 2.32 |
| 107 | 2.65 | Sr 60% | 2.20 | 2.46 | 2.39 | 2.35 |
| 108 | 2.68 | Sr 61% | 2.82 | 2.72 | 2.32 | 2.62 |
| 109 | 2.71 | Po 54% | 1.47 | 1.87 | 1.41 | 1.58 |
| 110 | 2.74 | Po 69% | 1.17 | 1.04 | 1.55 | 1.25 |
| 111 | 2.80 | Po 67% | 2.25 | 2.37 | 1.70 | 2.11 |
| 112 | 2.81 | Sr 52% | 1.91 | 1.98 | 2.46 | 2.12 |
| 113 | 2.81 | Po 69% | 1.19 | 1.28 | 1.33 | 1.27 |
| 114 | 2.85 | Sr 63% | 2.12 | 2.43 | 2.26 | 2.27 |
| 115 | 2.85 | Sr 54% | 2.26 | 2.08 | 2.15 | 2.16 |
| 116 | 2.91 | Sr 51% | 1.74 | 2.00 | 1.85 | 1.86 |
| 117 | 2.95 | Sr 59% | 2.15 | 2.26 | 2.22 | 2.21 |
| 118 | 2.97 | Po 50% | 1.62 | 1.61 | 2.19 | 1.81 |
| 119 | 2.97 | Po 63% | 1.62 | 1.61 | 2.19 | 1.81 |
| 120 | 3.00 | Sr 57% | 2.38 | 2.17 | 2.31 | 2.28 |
| 121 | 3.01 | Sr 61% | 2.37 | 2.08 | 2.24 | 2.23 |
| 122 | 3.05 | Sr 65% | 1.86 | 1.70 | 3.28 | 2.28 |
| 123 | 3.06 | Sr 62% | 1.75 | 1.85 | 3.16 | 2.25 |
| 124 | 3.09 | Sr 53% | 1.78 | 1.93 | 3.09 | 2.26 |
| 125 | 3.13 | Sr 62% | 1.89 | 1.94 | 2.82 | 2.22 |
| 126 | 3.13 | Sr 70% | 1.89 | 1.94 | 2.82 | 2.22 |
| 127 | 3.15 | Sr 61% | 1.89 | 1.84 | 3.42 | 2.38 |
| 128 | 3.16 | Sr 60% | 1.98 | 1.97 | 2.86 | 2.27 |
| 129 | 3.17 | Sr 67% | 1.71 | 1.53 | 3.04 | 2.09 |
| 130 | 3.19 | Sr 68% | 2.16 | 2.02 | 2.58 | 2.26 |
| 131 | 3.20 | Sr 64% | 2.03 | 2.10 | 2.35 | 2.16 |
| 132 | 3.21 | Po 50% | 2.16 | 2.21 | 2.47 | 2.28 |
| 133 | 3.22 | Sr 62% | 1.81 | 1.96 | 2.71 | 2.16 |
| 134 | 3.24 | Sr 64% | 1.79 | 1.78 | 2.64 | 2.07 |
| 135 | 3.26 | Po 55% | 2.02 | 1.85 | 2.95 | 2.27 |
| 136 | 3.27 | Sr 69% | 2.02 | 1.85 | 2.95 | 2.27 |
| 137 | 3.29 | Sr 63% | 2.21 | 1.80 | 1.50 | 1.84 |
| 138 | 3.31 | Sr 75% | 1.98 | 2.10 | 2.02 | 2.04 |
| 139 | 3.33 | Sr 70% | 2.20 | 1.93 | 1.71 | 1.95 |
| 140 | 3.35 | Sr 58% | 1.68 | 1.74 | 1.89 | 1.77 |
| 141 | 3.40 | Sr 70% | 1.45 | 1.57 | 3.10 | 2.04 |
| 142 | 3.43 | Sr 70% | 2.04 | 2.03 | 1.86 | 1.98 |
| 143 | 3.45 | Sr 52% | 1.20 | 1.40 | 1.54 | 1.38 |
| 144 | 3.50 | Po 60% | 0.85 | 1.12 | 1.35 | 1.11 |
| 145 | 4.18 | V 85% | −1.04 | −0.26 | 0.38 | −0.31 |
| 146 | 4.57 | V 84% | −1.43 | −0.50 | 1.74 | −0.06 |
| 147 | 4.72 | V 81% | −0.21 | −0.60 | 1.22 | 0.14 |
| 148 | 4.88 | V 80% | −0.83 | −0.88 | 1.69 | −0.01 |
| 149 | 4.99 | V 82% | −0.85 | −0.80 | 1.25 | −0.13 |
| 150 | 5.04 | V 87% | −0.30 | −0.03 | 0.79 | 0.15 |
| 151 | 5.08 | V 87% | 0.12 | 0.18 | 0.41 | 0.23 |
| 152 | 5.12 | V 92% | 0.63 | 0.72 | 0.21 | 0.52 |
| 153 | 5.24 | V 92% | −0.33 | −0.13 | 0.54 | 0.03 |
| 154 | 5.26 | V 86% | −0.33 | −0.20 | 1.58 | 0.35 |
| 155 | 5.35 | V 86% | −0.24 | −0.40 | 1.62 | 0.33 |
| 156 | 5.57 | V 94% | 0.57 | 0.21 | −0.02 | 0.25 |
| 157 | 5.85 | V 92% | 0.25 | 0.29 | 0.69 | 0.41 |
| 158 | 5.89 | V 91% | −0.12 | 0.31 | 0.53 | 0.24 |
| 159 | 5.98 | V 97% | 0.88 | 1.11 | −0.05 | 0.65 |
| 160 | 6.24 | V 81% | 0.55 | 0.27 | 0.24 | 0.35 |
| 161 | 6.32 | V 85% | −0.31 | −0.58 | 2.64 | 0.58 |
| 162 | 6.45 | V 92% | 0.12 | 0.42 | 1.14 | 0.56 |
| 163 | 6.61 | V 82% | 0.41 | 0.39 | 0.41 | 0.40 |
| 164 | 6.68 | V 85% | −0.27 | −0.23 | 2.54 | 0.68 |
| 165 | 6.83 | V 81% | 0.27 | 0.11 | 0.48 | 0.29 |
| 166 | 6.85 | V 82% | 0.54 | 0.53 | 0.40 | 0.49 |
| 167 | 7.05 | V 88% | −0.30 | −0.73 | 2.84 | 0.60 |
| 168 | 7.11 | V 84% | 0.27 | 0.41 | 0.44 | 0.37 |
| 169 | 7.44 | V 82% | −0.21 | 0.05 | 0.57 | 0.14 |
| 170 | 7.92 | V 90% | −0.40 | −0.20 | 2.04 | 0.48 |
| 171 | 8.04 | V 92% | −0.24 | −0.19 | 2.69 | 0.75 |
| 172 | 8.17 | V 91% | −0.28 | −0.20 | 1.69 | 0.40 |
| 173 | 8.22 | V 90% | −0.34 | −0.29 | 1.02 | 0.13 |
| 174 | 8.39 | V 91% | −0.26 | −0.02 | 2.28 | 0.67 |
| 175 | 8.53 | V 92% | −0.08 | −0.22 | 2.24 | 0.65 |
| 176 | 8.66 | V 94% | −0.01 | 0.12 | 1.40 | 0.50 |
| 177 | 9.50 | V 96% | −0.81 | −1.20 | 1.92 | −0.03 |
| 178 | 10.51 | V 97% | −0.29 | −0.28 | 2.22 | 0.55 |
| 179 | 10.74 | V 98% | −0.50 | −0.94 | 1.97 | 0.18 |
| 180 | 11.60 | V 99% | −0.29 | −0.54 | 2.19 | 0.45 |

Over the whole mesh, with the branches numbered by frequency at each wave vector:

| Branch | Range (THz) | Mean γ | Its standard deviation | Heat capacity at 300 K (k) | Mostly |
| --- | --- | --- | --- | --- | --- |
| 1 | 0.10 to 0.47 | 1.96 | 0.63 | 0.993 | Po 83% |
| 2 | 0.14 to 0.54 | 2.37 | 0.90 | 1.000 | Po 83% |
| 3 | 0.23 to 0.58 | 2.59 | 1.17 | 0.999 | Po 83% |
| 4 | 0.51 to 0.65 | 2.40 | 0.91 | 0.999 | Po 85% |
| 5 | 0.55 to 0.71 | 2.91 | 1.31 | 0.999 | Po 87% |
| 6 | 0.61 to 0.76 | 2.58 | 1.06 | 0.999 | Po 88% |
| 7 | 0.65 to 0.79 | 2.49 | 0.88 | 0.999 | Po 89% |
| 8 | 0.67 to 0.80 | 2.50 | 0.90 | 0.999 | Po 87% |
| 9 | 0.70 to 0.83 | 2.50 | 0.93 | 0.999 | Po 87% |
| 10 | 0.74 to 0.88 | 2.52 | 1.08 | 0.999 | Po 87% |
| 11 | 0.77 to 0.92 | 2.78 | 1.30 | 0.998 | Po 87% |
| 12 | 0.81 to 0.96 | 2.67 | 1.18 | 0.998 | Po 87% |
| 13 | 0.84 to 1.01 | 2.50 | 1.12 | 0.998 | Po 86% |
| 14 | 0.92 to 1.03 | 2.09 | 0.67 | 0.998 | Po 86% |
| 15 | 0.95 to 1.08 | 2.07 | 0.54 | 0.998 | Po 86% |
| 16 | 0.98 to 1.12 | 2.02 | 0.57 | 0.998 | Po 85% |
| 17 | 1.01 to 1.14 | 2.02 | 0.59 | 0.998 | Po 86% |
| 18 | 1.05 to 1.16 | 1.90 | 0.43 | 0.997 | Po 85% |
| 19 | 1.08 to 1.18 | 1.90 | 0.37 | 0.997 | Po 85% |
| 20 | 1.10 to 1.20 | 1.85 | 0.38 | 0.997 | Po 85% |
| 21 | 1.13 to 1.23 | 1.68 | 0.32 | 0.997 | Po 85% |
| 22 | 1.14 to 1.25 | 1.69 | 0.29 | 0.997 | Po 85% |
| 23 | 1.16 to 1.26 | 1.64 | 0.25 | 0.997 | Po 85% |
| 24 | 1.19 to 1.27 | 1.67 | 0.29 | 0.997 | Po 85% |
| 25 | 1.21 to 1.29 | 1.74 | 0.27 | 0.997 | Po 85% |
| 26 | 1.22 to 1.30 | 1.71 | 0.28 | 0.997 | Po 85% |
| 27 | 1.24 to 1.32 | 1.68 | 0.30 | 0.997 | Po 86% |
| 28 | 1.26 to 1.33 | 1.62 | 0.29 | 0.996 | Po 85% |
| 29 | 1.28 to 1.35 | 1.62 | 0.27 | 0.996 | Po 86% |
| 30 | 1.30 to 1.37 | 1.66 | 0.26 | 0.996 | Po 86% |
| 31 | 1.32 to 1.37 | 1.65 | 0.26 | 0.996 | Po 86% |
| 32 | 1.33 to 1.39 | 1.61 | 0.23 | 0.996 | Po 86% |
| 33 | 1.35 to 1.40 | 1.57 | 0.22 | 0.996 | Po 86% |
| 34 | 1.37 to 1.42 | 1.59 | 0.24 | 0.996 | Po 87% |
| 35 | 1.37 to 1.44 | 1.54 | 0.23 | 0.996 | Po 87% |
| 36 | 1.40 to 1.45 | 1.53 | 0.23 | 0.996 | Po 87% |
| 37 | 1.41 to 1.46 | 1.52 | 0.24 | 0.996 | Po 88% |
| 38 | 1.43 to 1.48 | 1.53 | 0.23 | 0.996 | Po 88% |
| 39 | 1.45 to 1.49 | 1.58 | 0.23 | 0.995 | Po 88% |
| 40 | 1.46 to 1.51 | 1.56 | 0.24 | 0.995 | Po 87% |
| 41 | 1.47 to 1.52 | 1.51 | 0.22 | 0.995 | Po 87% |
| 42 | 1.48 to 1.54 | 1.53 | 0.22 | 0.995 | Po 87% |
| 43 | 1.50 to 1.55 | 1.53 | 0.20 | 0.995 | Po 87% |
| 44 | 1.51 to 1.57 | 1.54 | 0.21 | 0.995 | Po 88% |
| 45 | 1.52 to 1.59 | 1.56 | 0.18 | 0.995 | Po 87% |
| 46 | 1.53 to 1.59 | 1.57 | 0.20 | 0.995 | Po 87% |
| 47 | 1.55 to 1.61 | 1.58 | 0.21 | 0.995 | Po 88% |
| 48 | 1.56 to 1.62 | 1.54 | 0.21 | 0.995 | Po 87% |
| 49 | 1.58 to 1.63 | 1.57 | 0.21 | 0.994 | Po 87% |
| 50 | 1.59 to 1.65 | 1.53 | 0.17 | 0.994 | Po 87% |
| 51 | 1.61 to 1.67 | 1.52 | 0.18 | 0.994 | Po 87% |
| 52 | 1.62 to 1.68 | 1.54 | 0.17 | 0.994 | Po 88% |
| 53 | 1.63 to 1.69 | 1.56 | 0.18 | 0.994 | Po 88% |
| 54 | 1.64 to 1.70 | 1.56 | 0.18 | 0.994 | Po 88% |
| 55 | 1.66 to 1.72 | 1.55 | 0.21 | 0.994 | Po 89% |
| 56 | 1.67 to 1.74 | 1.53 | 0.21 | 0.994 | Po 89% |
| 57 | 1.69 to 1.76 | 1.53 | 0.16 | 0.994 | Po 89% |
| 58 | 1.71 to 1.77 | 1.55 | 0.15 | 0.994 | Po 89% |
| 59 | 1.72 to 1.78 | 1.49 | 0.16 | 0.994 | Po 89% |
| 60 | 1.74 to 1.79 | 1.49 | 0.15 | 0.993 | Po 90% |
| 61 | 1.75 to 1.80 | 1.48 | 0.15 | 0.993 | Po 90% |
| 62 | 1.76 to 1.82 | 1.46 | 0.14 | 0.993 | Po 90% |
| 63 | 1.77 to 1.83 | 1.43 | 0.14 | 0.993 | Po 90% |
| 64 | 1.79 to 1.85 | 1.44 | 0.17 | 0.993 | Po 90% |
| 65 | 1.81 to 1.86 | 1.45 | 0.16 | 0.993 | Po 90% |
| 66 | 1.82 to 1.87 | 1.42 | 0.14 | 0.993 | Po 91% |
| 67 | 1.84 to 1.88 | 1.40 | 0.13 | 0.993 | Po 91% |
| 68 | 1.85 to 1.91 | 1.37 | 0.13 | 0.993 | Po 90% |
| 69 | 1.86 to 1.92 | 1.37 | 0.12 | 0.992 | Po 90% |
| 70 | 1.88 to 1.95 | 1.33 | 0.13 | 0.992 | Po 90% |
| 71 | 1.89 to 1.97 | 1.30 | 0.13 | 0.992 | Po 90% |
| 72 | 1.90 to 1.97 | 1.31 | 0.11 | 0.992 | Po 90% |
| 73 | 1.91 to 1.99 | 1.30 | 0.14 | 0.992 | Po 90% |
| 74 | 1.93 to 2.01 | 1.28 | 0.14 | 0.992 | Po 89% |
| 75 | 1.94 to 2.02 | 1.29 | 0.15 | 0.992 | Po 89% |
| 76 | 1.95 to 2.05 | 1.32 | 0.16 | 0.992 | Po 89% |
| 77 | 1.97 to 2.06 | 1.26 | 0.14 | 0.991 | Po 89% |
| 78 | 1.99 to 2.07 | 1.27 | 0.16 | 0.991 | Po 90% |
| 79 | 2.00 to 2.08 | 1.23 | 0.17 | 0.991 | Po 88% |
| 80 | 2.02 to 2.11 | 1.25 | 0.15 | 0.991 | Po 89% |
| 81 | 2.03 to 2.12 | 1.29 | 0.16 | 0.991 | Po 88% |
| 82 | 2.05 to 2.13 | 1.29 | 0.16 | 0.991 | Po 89% |
| 83 | 2.08 to 2.17 | 1.21 | 0.18 | 0.991 | Po 89% |
| 84 | 2.09 to 2.18 | 1.30 | 0.20 | 0.990 | Po 89% |
| 85 | 2.11 to 2.22 | 1.36 | 0.20 | 0.990 | Po 89% |
| 86 | 2.13 to 2.26 | 1.32 | 0.25 | 0.990 | Po 87% |
| 87 | 2.14 to 2.29 | 1.35 | 0.25 | 0.990 | Po 85% |
| 88 | 2.18 to 2.31 | 1.34 | 0.25 | 0.989 | Po 85% |
| 89 | 2.21 to 2.33 | 1.42 | 0.20 | 0.989 | Po 81% |
| 90 | 2.25 to 2.34 | 1.37 | 0.20 | 0.989 | Po 80% |
| 91 | 2.28 to 2.35 | 1.34 | 0.23 | 0.989 | Po 79% |
| 92 | 2.30 to 2.37 | 1.41 | 0.23 | 0.988 | Po 78% |
| 93 | 2.32 to 2.40 | 1.48 | 0.27 | 0.988 | Po 76% |
| 94 | 2.34 to 2.43 | 1.43 | 0.23 | 0.988 | Po 78% |
| 95 | 2.36 to 2.45 | 1.43 | 0.27 | 0.988 | Po 77% |
| 96 | 2.39 to 2.47 | 1.57 | 0.36 | 0.988 | Po 72% |
| 97 | 2.42 to 2.50 | 1.58 | 0.41 | 0.987 | Po 65% |
| 98 | 2.44 to 2.53 | 1.91 | 0.21 | 0.987 | Po 60% |
| 99 | 2.46 to 2.56 | 2.02 | 0.18 | 0.987 | Po 54% |
| 100 | 2.48 to 2.58 | 1.98 | 0.19 | 0.986 | Po 52% |
| 101 | 2.49 to 2.59 | 2.06 | 0.26 | 0.986 | Po 51% |
| 102 | 2.51 to 2.62 | 2.04 | 0.25 | 0.986 | Po 52% |
| 103 | 2.53 to 2.64 | 2.11 | 0.14 | 0.986 | Po 51% |
| 104 | 2.56 to 2.66 | 2.14 | 0.17 | 0.986 | Po 50% |
| 105 | 2.60 to 2.68 | 2.10 | 0.29 | 0.985 | Po 50% |
| 106 | 2.62 to 2.70 | 2.10 | 0.25 | 0.985 | Po 52% |
| 107 | 2.65 to 2.72 | 2.15 | 0.20 | 0.985 | Po 50% |
| 108 | 2.67 to 2.73 | 2.16 | 0.28 | 0.985 | Sr 50% |
| 109 | 2.70 to 2.75 | 1.95 | 0.25 | 0.984 | Po 53% |
| 110 | 2.71 to 2.77 | 1.83 | 0.35 | 0.984 | Po 54% |
| 111 | 2.74 to 2.79 | 2.00 | 0.21 | 0.984 | Po 52% |
| 112 | 2.77 to 2.82 | 1.95 | 0.23 | 0.983 | Po 52% |
| 113 | 2.79 to 2.85 | 2.00 | 0.25 | 0.983 | Po 49% |
| 114 | 2.82 to 2.86 | 2.03 | 0.17 | 0.983 | Sr 51% |
| 115 | 2.83 to 2.90 | 2.15 | 0.19 | 0.983 | Sr 55% |
| 116 | 2.85 to 2.91 | 2.10 | 0.16 | 0.982 | Sr 54% |
| 117 | 2.88 to 2.95 | 2.14 | 0.17 | 0.982 | Sr 53% |
| 118 | 2.91 to 2.97 | 2.02 | 0.17 | 0.982 | Sr 50% |
| 119 | 2.92 to 2.98 | 1.96 | 0.20 | 0.981 | Po 50% |
| 120 | 2.94 to 3.00 | 2.14 | 0.15 | 0.981 | Sr 54% |
| 121 | 2.97 to 3.02 | 2.27 | 0.12 | 0.981 | Sr 59% |
| 122 | 2.99 to 3.05 | 2.25 | 0.10 | 0.981 | Sr 59% |
| 123 | 3.01 to 3.07 | 2.18 | 0.11 | 0.981 | Sr 58% |
| 124 | 3.03 to 3.09 | 2.19 | 0.12 | 0.980 | Sr 60% |
| 125 | 3.05 to 3.12 | 2.26 | 0.08 | 0.980 | Sr 62% |
| 126 | 3.07 to 3.13 | 2.31 | 0.09 | 0.980 | Sr 64% |
| 127 | 3.09 to 3.15 | 2.30 | 0.09 | 0.980 | Sr 65% |
| 128 | 3.10 to 3.16 | 2.29 | 0.11 | 0.979 | Sr 65% |
| 129 | 3.12 to 3.17 | 2.30 | 0.08 | 0.979 | Sr 68% |
| 130 | 3.14 to 3.19 | 2.28 | 0.11 | 0.979 | Sr 66% |
| 131 | 3.14 to 3.20 | 2.23 | 0.08 | 0.979 | Sr 67% |
| 132 | 3.16 to 3.21 | 2.22 | 0.10 | 0.979 | Sr 66% |
| 133 | 3.18 to 3.22 | 2.20 | 0.09 | 0.978 | Sr 66% |
| 134 | 3.19 to 3.25 | 2.21 | 0.11 | 0.978 | Sr 64% |
| 135 | 3.22 to 3.26 | 2.19 | 0.09 | 0.978 | Sr 65% |
| 136 | 3.23 to 3.27 | 2.23 | 0.11 | 0.978 | Sr 67% |
| 137 | 3.24 to 3.29 | 2.09 | 0.14 | 0.977 | Sr 66% |
| 138 | 3.26 to 3.31 | 2.04 | 0.10 | 0.977 | Sr 66% |
| 139 | 3.29 to 3.33 | 1.78 | 0.08 | 0.977 | Sr 62% |
| 140 | 3.33 to 3.35 | 1.74 | 0.06 | 0.977 | Sr 57% |
| 141 | 3.37 to 3.40 | 2.13 | 0.08 | 0.976 | Sr 71% |
| 142 | 3.40 to 3.43 | 1.98 | 0.05 | 0.975 | Sr 69% |
| 143 | 3.43 to 3.48 | 1.34 | 0.09 | 0.975 | Sr 54% |
| 144 | 3.45 to 3.52 | 1.00 | 0.10 | 0.975 | Po 64% |
| 145 | 4.18 to 4.20 | −0.27 | 0.03 | 0.963 | V 85% |
| 146 | 4.53 to 4.58 | −0.07 | 0.00 | 0.957 | V 85% |
| 147 | 4.70 to 4.72 | 0.16 | 0.02 | 0.954 | V 81% |
| 148 | 4.88 to 4.89 | 0.05 | 0.04 | 0.951 | V 79% |
| 149 | 4.99 to 5.00 | −0.17 | 0.04 | 0.948 | V 83% |
| 150 | 5.04 to 5.05 | 0.05 | 0.04 | 0.947 | V 86% |
| 151 | 5.08 to 5.08 | 0.31 | 0.06 | 0.947 | V 87% |
| 152 | 5.12 to 5.13 | 0.55 | 0.02 | 0.946 | V 93% |
| 153 | 5.24 to 5.26 | 0.13 | 0.04 | 0.943 | V 90% |
| 154 | 5.26 to 5.29 | 0.24 | 0.05 | 0.943 | V 88% |
| 155 | 5.34 to 5.35 | 0.32 | 0.00 | 0.941 | V 86% |
| 156 | 5.57 to 5.58 | 0.22 | 0.02 | 0.936 | V 94% |
| 157 | 5.81 to 5.85 | 0.36 | 0.04 | 0.930 | V 90% |
| 158 | 5.89 to 5.91 | 0.29 | 0.03 | 0.929 | V 92% |
| 159 | 5.98 to 5.99 | 0.64 | 0.00 | 0.927 | V 97% |
| 160 | 6.24 to 6.27 | 0.38 | 0.02 | 0.921 | V 82% |
| 161 | 6.30 to 6.33 | 0.59 | 0.01 | 0.919 | V 85% |
| 162 | 6.45 to 6.45 | 0.55 | 0.00 | 0.916 | V 92% |
| 163 | 6.60 to 6.61 | 0.40 | 0.01 | 0.912 | V 82% |
| 164 | 6.65 to 6.70 | 0.69 | 0.01 | 0.910 | V 85% |
| 165 | 6.80 to 6.83 | 0.29 | 0.01 | 0.907 | V 81% |
| 166 | 6.85 to 6.86 | 0.48 | 0.01 | 0.906 | V 82% |
| 167 | 7.04 to 7.05 | 0.61 | 0.01 | 0.901 | V 88% |
| 168 | 7.10 to 7.11 | 0.36 | 0.01 | 0.899 | V 84% |
| 169 | 7.42 to 7.44 | 0.13 | 0.01 | 0.890 | V 82% |
| 170 | 7.92 to 7.95 | 0.48 | 0.00 | 0.876 | V 90% |
| 171 | 8.02 to 8.04 | 0.76 | 0.00 | 0.873 | V 92% |
| 172 | 8.17 to 8.18 | 0.40 | 0.02 | 0.869 | V 91% |
| 173 | 8.21 to 8.22 | 0.13 | 0.02 | 0.868 | V 90% |
| 174 | 8.39 to 8.44 | 0.66 | 0.00 | 0.862 | V 91% |
| 175 | 8.52 to 8.53 | 0.65 | 0.00 | 0.858 | V 92% |
| 176 | 8.65 to 8.67 | 0.50 | 0.00 | 0.854 | V 94% |
| 177 | 9.50 to 9.51 | −0.03 | 0.00 | 0.828 | V 96% |
| 178 | 10.49 to 10.52 | 0.55 | 0.00 | 0.794 | V 97% |
| 179 | 10.72 to 10.74 | 0.18 | 0.00 | 0.787 | V 98% |
| 180 | 11.55 to 11.60 | 0.46 | 0.00 | 0.757 | V 99% |

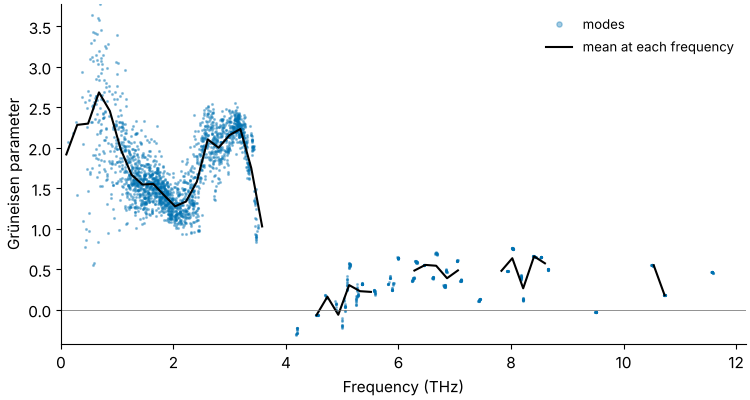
The volume Grüneisen parameters of 2,500 modes of S11 picked at random from the mesh, of which 21 lie outside the plot. A positive one softens as the crystal swells. Modes with a negative one hold 2.3% of the heat capacity at 300 K.

#### Expansion to first order

Warming at a fixed cell builds up a thermal pressure, positive in compression, whose slope with temperature is Σ c·γᵢ/V over the modes, where c is a mode's heat capacity. Letting the cell yield turns that into α = S·Σ c·γ/V. At 300 K, Cv = 2.9170 k per atom and V = 32.656 Å³ per atom, so Cv/V = 1.2333 MPa/K.

| Direction | γ, weighted by heat capacity | Thermal pressure's slope (MPa/K) | α (10⁻⁶/K) |
| --- | --- | --- | --- |
| xx | 1.273 | 1.569 | 16.22 |
| yy | 1.174 | 1.448 | 2.91 |
| zz | 2.102 | 2.592 | 37.97 |
| yz | −0.003 | −0.004 | 0.23 |
| xz | 0.054 | 0.067 | 7.10 |
| xy | 0.069 | 0.085 | 2.05 |

The first three add up to a volume coefficient of 57.1×10⁻⁶/K, and the shears are engineering strains. The tensor's principal values are 2.8, 15.7, 38.5×10⁻⁶/K. Zero-point motion alone swells the static cell by 0.31% in volume. The heat capacity at constant pressure adds T·V·α·C·α, which is 0.0914 k per atom at 300 K.

| T (K) | γ = αBV/Cv | α along a (10⁻⁶/K) | along b | along c | α volume | Volume over the static one (%) | Cp (J/(K mol of atoms)) |
| --- | --- | --- | --- | --- | --- | --- | --- |
| 30 | 1.784 | 10.50 | −0.13 | 17.01 | 26.61 | 0.345 | 9.535 |
| 40 | 1.749 | 12.80 | 1.50 | 21.43 | 34.71 | 0.376 | 12.705 |
| 50 | 1.720 | 14.25 | 2.67 | 24.62 | 40.34 | 0.414 | 15.031 |
| 75 | 1.655 | 15.85 | 4.16 | 29.57 | 48.11 | 0.526 | 18.682 |
| 100 | 1.607 | 16.28 | 4.67 | 32.38 | 51.74 | 0.651 | 20.755 |
| 125 | 1.574 | 16.38 | 4.82 | 34.17 | 53.70 | 0.783 | 22.052 |
| 150 | 1.551 | 16.37 | 4.86 | 35.36 | 54.86 | 0.919 | 22.918 |
| 200 | 1.525 | 16.30 | 4.83 | 36.78 | 56.12 | 1.197 | 23.978 |
| 250 | 1.511 | 16.24 | 4.78 | 37.54 | 56.75 | 1.479 | 24.597 |
| 300 | 1.503 | 16.20 | 4.74 | 37.99 | 57.10 | 1.764 | 25.012 |
| 350 | 1.498 | 16.17 | 4.72 | 38.27 | 57.32 | 2.050 | 25.323 |
| 400 | 1.494 | 16.14 | 4.70 | 38.46 | 57.46 | 2.337 | 25.574 |
| 450 | 1.492 | 16.13 | 4.68 | 38.60 | 57.56 | 2.624 | 25.789 |
| 500 | 1.490 | 16.12 | 4.67 | 38.69 | 57.63 | 2.912 | 25.982 |
| 600 | 1.488 | 16.10 | 4.66 | 38.82 | 57.72 | 3.489 | 26.325 |
| 700 | 1.487 | 16.09 | 4.65 | 38.90 | 57.78 | 4.067 | 26.638 |
| 800 | 1.486 | 16.09 | 4.64 | 38.95 | 57.81 | 4.644 | 26.934 |

Under 30 K the mesh is too coarse for the few modes that count. By 900 K the strain from warming has passed 1.7% in the mean or 3% in one direction, and a theory of first order gives no value.

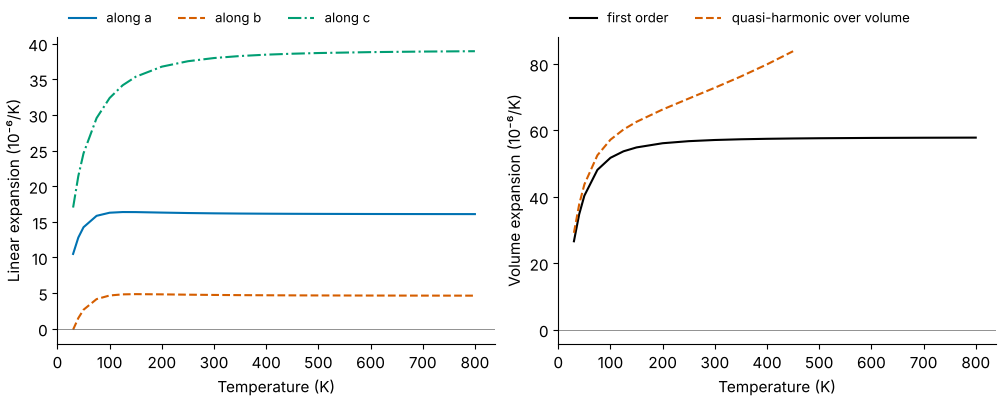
The coefficients of thermal expansion of S11, along the conventional cell's axes to first order (left) and of its volume (right). The first-order curves end before the strain from warming passes 1.7% in the mean or 3% in one direction. The quasi-harmonic curve ends where its least free energy leaves the volumes in the fit, or at 1,000 K.

#### The quasi-harmonic approximation over volume

At each of these volumes the cell's shape and the atoms were relaxed in the static potential, and the phonons were calculated again. Energies are in meV per atom, the static one being measured from the static minimum.

| Change (%) | Volume (Å³/atom) | Static energy | Static pressure (GPa) | Lowest mode (THz) | Mean (THz) | Phonons' free energy at 0 K | 300 K | 600 K | 900 K | In the fit |
| --- | --- | --- | --- | --- | --- | --- | --- | --- | --- | --- |
| 0.0 | 32.656 | 0.00 | 0.000 | 0.10 | 2.987 | 18.53 | −73.72 | −256.63 | −479.76 | yes |
| 1.0 | 32.982 | 0.32 | −0.314 | 0.10 | 2.955 | 18.33 | −74.87 | −258.91 | −483.16 | yes |
| 2.0 | 33.309 | 1.27 | −0.611 | 0.10 | 2.922 | 18.13 | −76.06 | −261.26 | −486.68 | yes |
| 3.5 | 33.799 | 3.77 | −1.020 | 0.09 | 2.873 | 17.82 | −78.08 | −265.26 | −492.68 | yes |
| 5.0 | 34.288 | 7.40 | −1.373 | 0.14i | 2.833 | 17.58 | −79.26 | −267.52 | −496.00 | no |
| 7.0 | 34.942 | 13.90 | −1.804 | 0.41i | 2.777 | 17.23 | −81.09 | −270.95 | −500.97 | no |
| 9.5 | 35.758 | 24.27 | −2.252 | 0.57i | 2.710 | 16.82 | −83.35 | −275.21 | −507.15 | no |

The scan's 2 volumes below the static one aren't shown, and the fit uses 2 of them.

Modes that are imaginary or under 0.1 THz are left out of the sums, and take their entropy with them. So the fit uses the longest run of volumes round the static one in which a real lowest mode keeps a third of its frequency, the share that is left out changes by under 0.05%, the cell relaxed, and the results lie on smooth curves.

The static energy is fitted by a third-order Birch–Murnaghan curve, which gives the calculated pressures within 0.01 GPa, and the phonons' free energy by a parabola, which misses it at 300 K by at most 0.066 meV per atom. Their sum F is least at the equilibrium volume. There B = V·∂²F/∂V², α = (∂s/∂V)/B with s the entropy, and Cp = Cv + T·V·B·α².

| T (K) | Volume (Å³/atom) | B (GPa) | α volume (10⁻⁶/K) | The same to first order | Cp (J/(K mol of atoms)) |
| --- | --- | --- | --- | --- | --- |
| 0 | 32.7596 | 32.1 | 0.0 | 0.0 | 0.000 |
| 50 | 32.7964 | 31.6 | 43.7 | 40.3 | 15.092 |
| 75 | 32.8364 | 31.2 | 52.5 | 48.1 | 18.733 |
| 100 | 32.8813 | 30.8 | 57.2 | 51.7 | 20.798 |
| 125 | 32.9298 | 30.4 | 60.3 | 53.7 | 22.092 |
| 150 | 32.9805 | 30.0 | 62.6 | 54.9 | 22.959 |
| 200 | 33.0869 | 29.2 | 66.3 | 56.1 | 24.032 |
| 250 | 33.1996 | 28.4 | 69.6 | 56.7 | 24.684 |
| 300 | 33.3182 | 27.6 | 72.8 | 57.1 | 25.153 |
| 350 | 33.4425 | 26.7 | 76.2 | 57.3 | 25.539 |
| 400 | 33.5732 | 25.8 | 79.9 | 57.5 | 25.891 |
| 450 | 33.7106 | 24.9 | 83.8 | 57.6 | 26.238 |

By 500 K the least free energy has left the volumes in the fit, and no value is given.

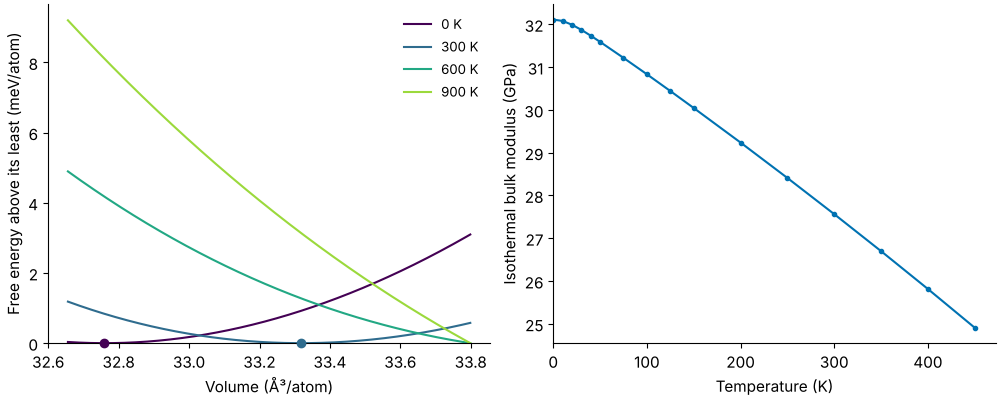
The fitted quasi-harmonic free energy of S11 against volume, each curve measured from its own lowest value, with a dot on each minimum that lies inside the range (left). The bulk modulus is the curvature at the minimum (right). Volumes below the static one aren't shown.

#### Error bars

The first-order calculation was repeated with a supercell of 120 atoms, a mesh of 6×4×4 and strains of ±1.0%. Its lowest mode is 0.50i THz. At 300 K the two runs give the following.

| Run | α along a (10⁻⁶/K) | along b | along c | α volume | γ = αBV/Cv | Static B (GPa) | Cp (J/(K mol of atoms)) | Entropy (J/(K mol of atoms)) |
| --- | --- | --- | --- | --- | --- | --- | --- | --- |
| Main | 16.20 | 4.74 | 37.99 | 57.10 | 1.50 | 32.46 | 25.01 | 49.37 |
| Repeated | 19.37 | 7.63 | 37.30 | 59.70 | 1.58 | 32.54 | 25.02 | 49.30 |

The fit over volume was repeated without an outer volume.

| Fit | B (GPa) | α volume (10⁻⁶/K) |
| --- | --- | --- |
| All volumes | 27.56 | 72.83 |
| Without the smallest | 26.44 | 76.54 |
| Without the largest | 30.04 | 61.41 |

| Value | Source | Arithmetic | Change |
| --- | --- | --- | --- |
| Volume expansion, first order (10⁻⁶/K) | supercell, mesh and strain | 59.70 − 57.10 | 2.60 |
| Volume expansion, first order (10⁻⁶/K) | the two theories | 72.83 − 57.10 | 15.73 |
| Volume expansion, quasi-harmonic over volume (10⁻⁶/K) | the two theories | 57.10 − 72.83 | −15.73 |
| Volume expansion, quasi-harmonic over volume (10⁻⁶/K) | the fit's range | 61.41 − 72.83 | −11.42 |
| Grüneisen parameter, αBV/Cv | supercell, mesh and strain | 1.58 − 1.50 | 0.08 |
| Grüneisen parameter, αBV/Cv | the two theories | 15.73 × 0.0263, which is BV/Cv in 10⁶ K | 0.41 |
| Cp (J/(K mol of atoms)) | supercell, mesh and strain | 25.02 − 25.01 | 0.01 |
| Cp (J/(K mol of atoms)) | the expansion's bar | 2 × 15.94/57.10 × 0.76, which is Cp − Cv | 0.42 |
| Vibrational entropy (J/(K mol of atoms)) | supercell, mesh and strain | 49.30 − 49.37 | −0.07 |
| Static bulk modulus (GPa) | supercell, mesh and strain | 32.54 − 32.46 | 0.08 |
| Bulk modulus, quasi-harmonic over volume (GPa) | the fit's range | 30.04 − 27.56 | 2.48 |

A value's bar is the root of the sum of the squares of its changes, and at least one in the last place that is printed.

### The polymorph's values

| At 300 K | Value | Error bar | The bar covers |
| --- | --- | --- | --- |
| Volume expansion, first order (10⁻⁶/K) | 57.1 | ±15.9 | supercell, mesh and strain; the two theories |
| Volume expansion, quasi-harmonic over volume (10⁻⁶/K) | 72.8 | ±19.4 | the two theories; the fit's range |
| Grüneisen parameter, αBV/Cv | 1.50 | ±0.42 | supercell, mesh and strain; the two theories |
| Cp (J/(K mol of atoms)) | 25.01 | ±0.42 | supercell, mesh and strain; the expansion's bar |
| Vibrational entropy (J/(K mol of atoms)) | 49.37 | ±0.07 | supercell, mesh and strain |
| Static bulk modulus (GPa) | 32.5 | ±0.1 | supercell, mesh and strain |
| Bulk modulus, quasi-harmonic over volume (GPa) | 27.6 | ±2.5 | the fit's range |
| Cp (J/(g K)) | 0.163 | ±0.003 | supercell, mesh and strain; the expansion's bar |
| Debye temperature of the hot limit, from the mean square frequency (K) | 230 | not calculated | nothing |

The linear expansion of S11 at 300 K, to first order and in 10⁻⁶/K, is:

| Run | Along a | Along b | Along c | Least principal value | Middle | Greatest |
| --- | --- | --- | --- | --- | --- | --- |
| Main | 16.2 | 4.7 | 38.0 | 2.8 | 15.7 | 38.5 |
| Repeated with other settings | 19.4 | 7.6 | 37.3 | 1.4 | 20.4 | 37.9 |

As a test, six supercells were drawn from the harmonic phonons' own distribution of displacements, with zero-point motion. This is the rms force that the harmonic constants miss in them, as a share of the whole, at the first of 100, 300 and 600 K where it passes 40%. A large share need not shift an element's mean frequency much.

| T (K) | All atoms of S11 | V | Sr | Po |
| --- | --- | --- | --- | --- |
| 600 | 41% | 44% | 40% | 39% |

No bar covers anharmonicity beyond the quasi-harmonic level or the functional's error. For these phonons DFT's structure of S11 was relaxed afresh in PET-MAD, which changed it by −0.5% in volume and up to 0.82 Å in an atom's place. The phonons are those of the result, which can differ from the search's structure too. The potential has no spins, so magnetic order, its heat capacity and its coupling to the lattice are left out. In S11 41% of the rms force at 600 K isn't harmonic, so its values at that temperature and above are rough. No separate long-range electric term is added to the phonons, so the splitting of longitudinal from transverse optical modes is missing at Γ and rough near it. Values above room temperature assume that the phase survives. The electrons' heat capacity is left out.

The route over volume fits a parabola to the phonons' free energy and entropy. On the same volumes, other polynomials give:

| T (K) | Fit | Volume expansion (10⁻⁶/K) | Bulk modulus (GPa) |
| --- | --- | --- | --- |
| 300 | Parabola, as above | 72.8 | 27.6 |
| 300 | Cubic | 81.7 | 24.3 |
| 300 | Quartic | 79.5 | 24.3 |
| 400 | Parabola, as above | 79.9 | 25.8 |
| 400 | Cubic | 128.1 | 17.3 |
| 400 | Quartic | 294.3 | 7.9 |

So these quasi-harmonic values hang on the fit's order, which no bar covers. The higher orders also follow the noise more, so they don't replace the parabola's.

## Thermal conductivity of the lattice of polymorph S11

The potential here is PET-MAD (pet-mad-s v1.6.0), an open one that learned r²SCAN and covers these elements. It has no spin–orbit coupling, and no bar covers that. Po is given a mass of 208.98, and the heat and damage of radioactive decay are left out.

Phonons carry heat in two ways. Each mode travels as a particle until it is scattered, which gives κ = Σ c·v·v·τ/V from its heat capacity c, group velocity v and lifetime τ. Where branches lie closer together than their widths, heat also passes between them like a wave. That second part, the coherence, comes from the terms of the Green–Kubo formula that join two different branches at one wave vector, each weighted by a Lorentzian of their difference in frequency with the sum of their widths. It is negligible in simple crystals, but its share grows with temperature, and it can dominate in large or soft cells. Both need the modes' widths, and so the cubic part of the energy.

### Polymorph S11

The structure (60 atoms in the primitive cell) is at rest in the potential, and its harmonic constants come from a supercell of 240 atoms.

#### How anharmonic it is

Six supercells were drawn at each temperature from the harmonic phonons' own distribution of displacements, with zero-point motion and without modes under 0.3 THz. The measure is the rms of the force that the harmonic constants miss, over the rms of the whole force. Perturbation theory is taken here to be rough where that passes 0.4.

| T (K) | All atoms | V | Sr | Po |
| --- | --- | --- | --- | --- |
| 100 | 0.194 | 0.197 | 0.181 | 0.192 |
| 300 | 0.299 | 0.307 | 0.297 | 0.293 |
| 600 | 0.407 | 0.439 | 0.403 | 0.389 |

#### Third-order force constants

Each atom of the primitive cell was moved by ±0.03 Å along each axis, together with each atom within 6.99 Å of it, in a supercell of 120 atoms. That took 98,928 supercells. From the force F on a third atom, Φ = −[F(+,+) − F(+,−) − F(−,+) + F(−,−)]/(4h²), where h is the step. The constants were kept for the 64,500 ordered sets of three atoms, the first in the primitive cell, that all lie within that range of one another. They should not depend on the order of the three, and averaging over the orders changed them by 0.55%. They should also sum to zero over any one atom, since moving the whole crystal costs nothing. The cut-off breaks that rule slightly, and restoring it changed them by 2.67%.

#### Widths

A mode decays into two others, or merges with one, at a rate given by the golden rule, and its width is that rate over 2π. The sum runs over a mesh of 72 wave vectors, of which 38 are distinct, with tetrahedra for the conservation of energy. Natural isotopes add a width that doesn't depend on temperature. Widths here are full widths in THz, and a lifetime is τ = 1/(2π × width). These are the optical modes at Γ. The rule fails for a mode that is wider than its frequency, and overstates the isotopes' width in a flat branch. No separate long-range electric term is added to the phonons, so the splitting of longitudinal from transverse optical modes is missing at Γ and rough near it.

| Mode | THz | Width at 100 K | 300 K | 600 K | From isotopes | Lifetime at 300 K (ps) |
| --- | --- | --- | --- | --- | --- | --- |
| 4 | 0.58 | 0.2130 | overdamped | overdamped | 0.0000 | overdamped |
| 5 | 0.64 | 0.0849 | 0.2592 | 0.5193 | 0.0000 | 0.614 |
| 6 | 0.66 | 0.0379 | 0.1163 | 0.2331 | 0.0000 | 1.37 |
| 7 | 0.72 | 0.0169 | 0.0526 | 0.1056 | 0.0000 | 3.03 |
| 8 | 0.74 | 0.0209 | 0.0647 | 0.1297 | 0.0000 | 2.46 |
| 9 | 0.79 | 0.0202 | 0.0627 | 0.1258 | 0.0000 | 2.54 |
| 10 | 0.85 | 0.0311 | 0.0964 | 0.1934 | 0.0000 | 1.65 |
| 11 | 0.87 | 0.0703 | 0.2131 | 0.4266 | 0.0000 | 0.747 |
| 12 | 0.88 | 0.0148 | 0.0460 | 0.0923 | 0.0000 | 3.46 |
| 13 | 0.91 | 0.1271 | 0.3834 | 0.7672 | 0.0000 | 0.415 |
| 14 | 0.95 | 0.0184 | 0.0569 | 0.1141 | 0.0000 | 2.80 |
| 15 | 0.96 | 0.0373 | 0.1137 | 0.2277 | 0.0000 | 1.40 |
| 16 | 1.12 | 0.2417 | 0.7305 | overdamped | 0.0000 | 0.218 |
| 17 | 1.15 | 0.1384 | 0.4171 | 0.8347 | 0.0000 | 0.382 |
| 18 | 1.15 | 0.0219 | 0.0678 | 0.1361 | 0.0000 | 2.35 |
| 19 | 1.19 | 0.0266 | 0.0827 | 0.1661 | 0.0000 | 1.92 |
| 20 | 1.22 | 0.0671 | 0.2045 | 0.4097 | 0.0000 | 0.778 |
| 21 | 1.23 | 0.0733 | 0.2255 | 0.4529 | 0.0000 | 0.706 |
| 22 | 1.26 | 0.0290 | 0.0896 | 0.1797 | 0.0000 | 1.78 |
| 23 | 1.26 | 0.0421 | 0.1289 | 0.2583 | 0.0000 | 1.23 |
| 24 | 1.29 | 0.0332 | 0.1024 | 0.2053 | 0.0000 | 1.55 |
| 25 | 1.30 | 0.0240 | 0.0741 | 0.1487 | 0.0000 | 2.15 |
| 26 | 1.30 | 0.0209 | 0.0654 | 0.1313 | 0.0000 | 2.43 |
| 27 | 1.32 | 0.0351 | 0.1082 | 0.2169 | 0.0000 | 1.47 |
| 28 | 1.33 | 0.0238 | 0.0740 | 0.1485 | 0.0000 | 2.15 |
| 29 | 1.34 | 0.0267 | 0.0825 | 0.1655 | 0.0000 | 1.93 |
| 30 | 1.34 | 0.0217 | 0.0678 | 0.1363 | 0.0000 | 2.35 |
| 31 | 1.36 | 0.0272 | 0.0852 | 0.1711 | 0.0000 | 1.87 |
| 32 | 1.37 | 0.0348 | 0.1080 | 0.2168 | 0.0000 | 1.47 |
| 33 | 1.38 | 0.0254 | 0.0787 | 0.1578 | 0.0000 | 2.02 |
| 34 | 1.40 | 0.0375 | 0.1142 | 0.2287 | 0.0000 | 1.39 |
| 35 | 1.42 | 0.0199 | 0.0620 | 0.1244 | 0.0000 | 2.57 |
| 36 | 1.42 | 0.0303 | 0.0939 | 0.1886 | 0.0000 | 1.69 |
| 37 | 1.43 | 0.0339 | 0.1040 | 0.2085 | 0.0000 | 1.53 |
| 38 | 1.44 | 0.0206 | 0.0638 | 0.1280 | 0.0000 | 2.49 |
| 39 | 1.46 | 0.0220 | 0.0693 | 0.1392 | 0.0000 | 2.30 |
| 40 | 1.47 | 0.0282 | 0.0873 | 0.1752 | 0.0000 | 1.82 |
| 41 | 1.50 | 0.0243 | 0.0752 | 0.1509 | 0.0000 | 2.12 |
| 42 | 1.50 | 0.0216 | 0.0665 | 0.1335 | 0.0000 | 2.39 |
| 43 | 1.51 | 0.0173 | 0.0540 | 0.1084 | 0.0000 | 2.95 |
| 44 | 1.52 | 0.0208 | 0.0666 | 0.1343 | 0.0000 | 2.39 |
| 45 | 1.53 | 0.0290 | 0.0888 | 0.1780 | 0.0000 | 1.79 |
| 46 | 1.54 | 0.0500 | 0.1531 | 0.3069 | 0.0000 | 1.04 |
| 47 | 1.56 | 0.0247 | 0.0775 | 0.1559 | 0.0000 | 2.05 |
| 48 | 1.58 | 0.0251 | 0.0796 | 0.1603 | 0.0000 | 2.00 |
| 49 | 1.59 | 0.0350 | 0.1075 | 0.2156 | 0.0000 | 1.48 |
| 50 | 1.60 | 0.0244 | 0.0771 | 0.1552 | 0.0000 | 2.06 |
| 51 | 1.61 | 0.0264 | 0.0819 | 0.1644 | 0.0000 | 1.94 |
| 52 | 1.63 | 0.0270 | 0.0836 | 0.1677 | 0.0000 | 1.90 |
| 53 | 1.65 | 0.0243 | 0.0753 | 0.1511 | 0.0000 | 2.11 |
| 54 | 1.66 | 0.0277 | 0.0872 | 0.1754 | 0.0000 | 1.82 |
| 55 | 1.67 | 0.0296 | 0.0916 | 0.1839 | 0.0000 | 1.74 |
| 56 | 1.68 | 0.0331 | 0.1020 | 0.2047 | 0.0000 | 1.56 |
| 57 | 1.69 | 0.0235 | 0.0727 | 0.1458 | 0.0000 | 2.19 |
| 58 | 1.70 | 0.0315 | 0.0965 | 0.1935 | 0.0000 | 1.65 |
| 59 | 1.72 | 0.0403 | 0.1281 | 0.2580 | 0.0000 | 1.24 |
| 60 | 1.75 | 0.0347 | 0.1076 | 0.2160 | 0.0000 | 1.48 |
| 61 | 1.75 | 0.0366 | 0.1123 | 0.2251 | 0.0000 | 1.42 |
| 62 | 1.76 | 0.0271 | 0.0840 | 0.1685 | 0.0000 | 1.90 |
| 63 | 1.79 | 0.0338 | 0.1039 | 0.2084 | 0.0000 | 1.53 |
| 64 | 1.80 | 0.0222 | 0.0688 | 0.1380 | 0.0000 | 2.31 |
| 65 | 1.83 | 0.0270 | 0.0834 | 0.1672 | 0.0000 | 1.91 |
| 66 | 1.83 | 0.0312 | 0.0968 | 0.1944 | 0.0000 | 1.64 |
| 67 | 1.84 | 0.0269 | 0.0833 | 0.1672 | 0.0000 | 1.91 |
| 68 | 1.86 | 0.0265 | 0.0832 | 0.1673 | 0.0000 | 1.91 |
| 69 | 1.86 | 0.0351 | 0.1084 | 0.2177 | 0.0000 | 1.47 |
| 70 | 1.87 | 0.0256 | 0.0795 | 0.1596 | 0.0000 | 2.00 |
| 71 | 1.88 | 0.0293 | 0.0913 | 0.1834 | 0.0000 | 1.74 |
| 72 | 1.91 | 0.0241 | 0.0750 | 0.1505 | 0.0000 | 2.12 |
| 73 | 1.92 | 0.0219 | 0.0687 | 0.1382 | 0.0000 | 2.31 |
| 74 | 1.93 | 0.0245 | 0.0761 | 0.1528 | 0.0000 | 2.09 |
| 75 | 1.94 | 0.0316 | 0.0966 | 0.1937 | 0.0000 | 1.65 |
| 76 | 1.96 | 0.0236 | 0.0729 | 0.1462 | 0.0000 | 2.18 |
| 77 | 1.99 | 0.0370 | 0.1210 | 0.2446 | 0.0000 | 1.32 |
| 78 | 1.99 | 0.0282 | 0.0956 | 0.1945 | 0.0000 | 1.66 |
| 79 | 2.00 | 0.0277 | 0.0850 | 0.1703 | 0.0000 | 1.87 |
| 80 | 2.01 | 0.0364 | 0.1116 | 0.2237 | 0.0000 | 1.43 |
| 81 | 2.02 | 0.0292 | 0.0889 | 0.1780 | 0.0000 | 1.79 |
| 82 | 2.04 | 0.0313 | 0.0979 | 0.1968 | 0.0000 | 1.63 |
| 83 | 2.07 | 0.0233 | 0.0717 | 0.1439 | 0.0000 | 2.22 |
| 84 | 2.08 | 0.0307 | 0.0943 | 0.1891 | 0.0000 | 1.69 |
| 85 | 2.11 | 0.0258 | 0.0845 | 0.1708 | 0.0000 | 1.88 |
| 86 | 2.13 | 0.0359 | 0.1099 | 0.2203 | 0.0000 | 1.45 |
| 87 | 2.14 | 0.0478 | 0.1448 | 0.2900 | 0.0000 | 1.10 |
| 88 | 2.19 | 0.0315 | 0.0981 | 0.1970 | 0.0000 | 1.62 |
| 89 | 2.20 | 0.0274 | 0.0830 | 0.1663 | 0.0000 | 1.92 |
| 90 | 2.28 | 0.0296 | 0.0907 | 0.1820 | 0.0001 | 1.75 |
| 91 | 2.31 | 0.0248 | 0.0766 | 0.1538 | 0.0000 | 2.08 |
| 92 | 2.32 | 0.0279 | 0.0873 | 0.1756 | 0.0000 | 1.82 |
| 93 | 2.35 | 0.0454 | 0.1447 | 0.2918 | 0.0000 | 1.10 |
| 94 | 2.36 | 0.0314 | 0.0997 | 0.2008 | 0.0000 | 1.60 |
| 95 | 2.38 | 0.0255 | 0.0780 | 0.1563 | 0.0000 | 2.04 |
| 96 | 2.40 | 0.0283 | 0.0851 | 0.1703 | 0.0001 | 1.87 |
| 97 | 2.45 | 0.0409 | 0.1311 | 0.2643 | 0.0002 | 1.21 |
| 98 | 2.47 | 0.0431 | 0.1315 | 0.2637 | 0.0003 | 1.21 |
| 99 | 2.48 | 0.0491 | 0.1543 | 0.3108 | 0.0004 | 1.03 |
| 100 | 2.51 | 0.0399 | 0.1213 | 0.2429 | 0.0002 | 1.31 |
| 101 | 2.52 | 0.0436 | 0.1325 | 0.2654 | 0.0005 | 1.20 |
| 102 | 2.56 | 0.0435 | 0.1318 | 0.2639 | 0.0003 | 1.20 |
| 103 | 2.57 | 0.0436 | 0.1322 | 0.2648 | 0.0005 | 1.20 |
| 104 | 2.60 | 0.0423 | 0.1277 | 0.2557 | 0.0006 | 1.24 |
| 105 | 2.63 | 0.0438 | 0.1311 | 0.2623 | 0.0003 | 1.21 |
| 106 | 2.63 | 0.0497 | 0.1516 | 0.3038 | 0.0002 | 1.05 |
| 107 | 2.65 | 0.0377 | 0.1129 | 0.2258 | 0.0003 | 1.41 |
| 108 | 2.68 | 0.0420 | 0.1252 | 0.2503 | 0.0004 | 1.27 |
| 109 | 2.71 | 0.0437 | 0.1307 | 0.2615 | 0.0005 | 1.21 |
| 110 | 2.74 | 0.0430 | 0.1311 | 0.2628 | 0.0003 | 1.21 |
| 111 | 2.80 | 0.0488 | 0.1444 | 0.2884 | 0.0003 | 1.10 |
| 112 | 2.81 | 0.0436 | 0.1304 | 0.2608 | 0.0005 | 1.22 |
| 113 | 2.81 | 0.0391 | 0.1213 | 0.2438 | 0.0001 | 1.31 |
| 114 | 2.85 | 0.0430 | 0.1269 | 0.2534 | 0.0008 | 1.25 |
| 115 | 2.85 | 0.0419 | 0.1255 | 0.2510 | 0.0005 | 1.26 |
| 116 | 2.91 | 0.0390 | 0.1169 | 0.2340 | 0.0001 | 1.36 |
| 117 | 2.95 | 0.0430 | 0.1281 | 0.2561 | 0.0007 | 1.24 |
| 118 | 2.97 | 0.0477 | 0.1427 | 0.2855 | 0.0008 | 1.11 |
| 119 | 2.97 | 0.0394 | 0.1182 | 0.2364 | 0.0008 | 1.34 |
| 120 | 3.00 | 0.0456 | 0.1353 | 0.2704 | 0.0010 | 1.17 |
| 121 | 3.01 | 0.0420 | 0.1239 | 0.2475 | 0.0015 | 1.27 |
| 122 | 3.05 | 0.0503 | 0.1549 | 0.3120 | 0.0013 | 1.02 |
| 123 | 3.06 | 0.0494 | 0.1491 | 0.2987 | 0.0014 | 1.06 |
| 124 | 3.09 | 0.0509 | 0.1491 | 0.2977 | 0.0009 | 1.06 |
| 125 | 3.13 | 0.0422 | 0.1244 | 0.2484 | 0.0012 | 1.27 |
| 126 | 3.13 | 0.0496 | 0.1465 | 0.2926 | 0.0024 | 1.07 |
| 127 | 3.15 | 0.0446 | 0.1330 | 0.2662 | 0.0027 | 1.17 |
| 128 | 3.16 | 0.0463 | 0.1361 | 0.2716 | 0.0019 | 1.15 |
| 129 | 3.17 | 0.0467 | 0.1435 | 0.2884 | 0.0016 | 1.10 |
| 130 | 3.19 | 0.0442 | 0.1301 | 0.2600 | 0.0022 | 1.20 |
| 131 | 3.20 | 0.0437 | 0.1285 | 0.2567 | 0.0016 | 1.22 |
| 132 | 3.21 | 0.0445 | 0.1294 | 0.2582 | 0.0004 | 1.23 |
| 133 | 3.22 | 0.0422 | 0.1240 | 0.2475 | 0.0017 | 1.27 |
| 134 | 3.24 | 0.0491 | 0.1479 | 0.2963 | 0.0013 | 1.07 |
| 135 | 3.26 | 0.0461 | 0.1342 | 0.2676 | 0.0009 | 1.18 |
| 136 | 3.27 | 0.0493 | 0.1443 | 0.2880 | 0.0058 | 1.06 |
| 137 | 3.29 | 0.0454 | 0.1392 | 0.2796 | 0.0011 | 1.13 |
| 138 | 3.31 | 0.0444 | 0.1311 | 0.2618 | 0.0023 | 1.19 |
| 139 | 3.33 | 0.0413 | 0.1215 | 0.2426 | 0.0019 | 1.29 |
| 140 | 3.35 | 0.0451 | 0.1345 | 0.2690 | 0.0001 | 1.18 |
| 141 | 3.40 | 0.0463 | 0.1354 | 0.2701 | 0.0046 | 1.14 |
| 142 | 3.43 | 0.0484 | 0.1427 | 0.2850 | 0.0002 | 1.11 |
| 143 | 3.45 | 0.0485 | 0.1450 | 0.2902 | 0.0032 | 1.07 |
| 144 | 3.50 | 0.0495 | 0.1471 | 0.2941 | 0.0006 | 1.08 |
| 145 | 4.18 | 0.1177 | 0.3582 | 0.7179 | 0.0003 | 0.444 |
| 146 | 4.57 | 0.1381 | 0.4127 | 0.8256 | 0.0003 | 0.385 |
| 147 | 4.72 | 0.1242 | 0.3869 | 0.7778 | 0.0001 | 0.411 |
| 148 | 4.88 | 0.1165 | 0.3701 | 0.7461 | 0.0008 | 0.429 |
| 149 | 4.99 | 0.1070 | 0.3252 | 0.6519 | 0.0000 | 0.489 |
| 150 | 5.04 | 0.1037 | 0.3171 | 0.6362 | 0.0000 | 0.502 |
| 151 | 5.08 | 0.1063 | 0.3319 | 0.6673 | 0.0004 | 0.479 |
| 152 | 5.12 | 0.1194 | 0.4127 | 0.8384 | 0.0009 | 0.385 |
| 153 | 5.24 | 0.1039 | 0.3246 | 0.6528 | 0.0004 | 0.490 |
| 154 | 5.26 | 0.0620 | 0.2049 | 0.4150 | 0.0006 | 0.774 |
| 155 | 5.35 | 0.0519 | 0.1600 | 0.3217 | 0.0022 | 0.981 |
| 156 | 5.57 | 0.1384 | 0.4258 | 0.8548 | 0.0003 | 0.374 |
| 157 | 5.85 | 0.1435 | 0.4265 | 0.8531 | 0.0000 | 0.373 |
| 158 | 5.89 | 0.1444 | 0.4169 | 0.8313 | 0.0015 | 0.380 |
| 159 | 5.98 | 0.0531 | 0.1690 | 0.3407 | 0.0002 | 0.941 |
| 160 | 6.24 | 0.1569 | 0.4461 | 0.8876 | 0.0005 | 0.356 |
| 161 | 6.32 | 0.0867 | 0.2539 | 0.5072 | 0.0004 | 0.626 |
| 162 | 6.45 | 0.1482 | 0.4353 | 0.8697 | 0.0026 | 0.363 |
| 163 | 6.61 | 0.0895 | 0.2560 | 0.5098 | 0.0000 | 0.622 |
| 164 | 6.68 | 0.0630 | 0.1881 | 0.3766 | 0.0004 | 0.844 |
| 165 | 6.83 | 0.1419 | 0.3896 | 0.7723 | 0.0000 | 0.408 |
| 166 | 6.85 | 0.1192 | 0.3258 | 0.6455 | 0.0064 | 0.479 |
| 167 | 7.05 | 0.1020 | 0.2885 | 0.5738 | 0.0050 | 0.542 |
| 168 | 7.11 | 0.2143 | 0.5707 | 1.1270 | 0.0029 | 0.277 |
| 169 | 7.44 | 0.1410 | 0.3703 | 0.7299 | 0.0000 | 0.430 |
| 170 | 7.92 | 0.1475 | 0.3886 | 0.7667 | 0.0008 | 0.409 |
| 171 | 8.04 | 0.0457 | 0.1313 | 0.2618 | 0.0000 | 1.21 |
| 172 | 8.17 | 0.1394 | 0.3613 | 0.7115 | 0.0072 | 0.432 |
| 173 | 8.22 | 0.1468 | 0.3968 | 0.7848 | 0.0063 | 0.395 |
| 174 | 8.39 | 0.1397 | 0.3617 | 0.7129 | 0.0008 | 0.439 |
| 175 | 8.53 | 0.1260 | 0.3314 | 0.6545 | 0.0027 | 0.476 |
| 176 | 8.66 | 0.1082 | 0.2897 | 0.5720 | 0.0029 | 0.544 |
| 177 | 9.50 | 0.0761 | 0.2165 | 0.4311 | 0.0056 | 0.717 |
| 178 | 10.51 | 0.0680 | 0.1717 | 0.3365 | 0.0020 | 0.916 |
| 179 | 10.74 | 0.0564 | 0.1425 | 0.2789 | 0.0002 | 1.12 |
| 180 | 11.60 | 0.0619 | 0.1437 | 0.2780 | 0.0000 | 1.11 |

Over the whole mesh at 300 K, with the branches numbered by frequency and the means weighted by heat capacity:

| Branch | Mean THz | Heat capacity (kJ/(m³ K)) | Mean speed (km/s) | Mean width (THz) | Particle conductivity (mW/(m K)) |
| --- | --- | --- | --- | --- | --- |
| 1 | 0.38 | 6.9 | 0.700 | 0.1060 | 11.1 |
| 2 | 0.43 | 6.9 | 0.636 | 0.1745 | 11.8 |
| 3 | 0.52 | 6.9 | 0.489 | 0.2377 | 3.0 |
| 4 | 0.59 | 7.0 | 0.410 | 0.2020 | 1.0 |
| 5 | 0.63 | 7.0 | 0.342 | 0.1423 | 0.6 |
| 6 | 0.67 | 7.0 | 0.308 | 0.1333 | 0.6 |
| 7 | 0.70 | 7.0 | 0.340 | 0.1268 | 0.5 |
| 8 | 0.74 | 7.0 | 0.444 | 0.0954 | 2.5 |
| 9 | 0.78 | 7.0 | 0.401 | 0.0893 | 1.1 |
| 10 | 0.81 | 7.0 | 0.421 | 0.0996 | 1.2 |
| 11 | 0.85 | 7.0 | 0.397 | 0.1281 | 0.9 |
| 12 | 0.90 | 7.0 | 0.467 | 0.1986 | 1.1 |
| 13 | 0.93 | 7.0 | 0.484 | 0.1352 | 1.0 |
| 14 | 0.98 | 7.0 | 0.374 | 0.1886 | 0.6 |
| 15 | 1.01 | 7.0 | 0.399 | 0.1466 | 0.9 |
| 16 | 1.04 | 7.0 | 0.299 | 0.1682 | 0.4 |
| 17 | 1.07 | 7.0 | 0.391 | 0.1869 | 0.6 |
| 18 | 1.09 | 7.0 | 0.318 | 0.1674 | 0.3 |
| 19 | 1.12 | 7.0 | 0.307 | 0.1758 | 0.4 |
| 20 | 1.14 | 7.0 | 0.296 | 0.2528 | 0.3 |
| 21 | 1.17 | 7.0 | 0.252 | 0.2077 | 0.2 |
| 22 | 1.19 | 7.0 | 0.320 | 0.1862 | 0.4 |
| 23 | 1.20 | 7.0 | 0.221 | 0.1513 | 0.2 |
| 24 | 1.22 | 7.0 | 0.233 | 0.1277 | 0.3 |
| 25 | 1.24 | 7.0 | 0.181 | 0.1163 | 0.1 |
| 26 | 1.26 | 7.0 | 0.203 | 0.1141 | 0.2 |
| 27 | 1.28 | 7.0 | 0.235 | 0.0977 | 0.3 |
| 28 | 1.30 | 7.0 | 0.200 | 0.0946 | 0.2 |
| 29 | 1.31 | 7.0 | 0.200 | 0.0924 | 0.2 |
| 30 | 1.33 | 7.0 | 0.215 | 0.0882 | 0.3 |
| 31 | 1.34 | 7.0 | 0.174 | 0.0919 | 0.2 |
| 32 | 1.36 | 7.0 | 0.199 | 0.0840 | 0.3 |
| 33 | 1.37 | 7.0 | 0.191 | 0.0862 | 0.2 |
| 34 | 1.39 | 7.0 | 0.173 | 0.0814 | 0.2 |
| 35 | 1.40 | 7.0 | 0.159 | 0.0791 | 0.2 |
| 36 | 1.42 | 7.0 | 0.149 | 0.0811 | 0.2 |
| 37 | 1.44 | 7.0 | 0.162 | 0.0803 | 0.2 |
| 38 | 1.45 | 7.0 | 0.142 | 0.0823 | 0.1 |
| 39 | 1.47 | 7.0 | 0.149 | 0.0841 | 0.1 |
| 40 | 1.48 | 7.0 | 0.171 | 0.0835 | 0.2 |
| 41 | 1.50 | 7.0 | 0.198 | 0.0843 | 0.3 |
| 42 | 1.51 | 7.0 | 0.168 | 0.0852 | 0.2 |
| 43 | 1.53 | 7.0 | 0.171 | 0.0860 | 0.2 |
| 44 | 1.54 | 7.0 | 0.179 | 0.0829 | 0.2 |
| 45 | 1.55 | 7.0 | 0.181 | 0.0863 | 0.2 |
| 46 | 1.57 | 7.0 | 0.145 | 0.0826 | 0.1 |
| 47 | 1.58 | 7.0 | 0.158 | 0.0830 | 0.1 |
| 48 | 1.59 | 7.0 | 0.170 | 0.0838 | 0.2 |
| 49 | 1.61 | 7.0 | 0.166 | 0.0869 | 0.2 |
| 50 | 1.62 | 7.0 | 0.123 | 0.0928 | 0.1 |
| 51 | 1.63 | 7.0 | 0.150 | 0.0878 | 0.1 |
| 52 | 1.65 | 7.0 | 0.139 | 0.0879 | 0.1 |
| 53 | 1.66 | 7.0 | 0.149 | 0.0921 | 0.1 |
| 54 | 1.68 | 7.0 | 0.157 | 0.0969 | 0.1 |
| 55 | 1.69 | 7.0 | 0.153 | 0.0905 | 0.1 |
| 56 | 1.71 | 7.0 | 0.140 | 0.0878 | 0.1 |
| 57 | 1.72 | 7.0 | 0.210 | 0.0851 | 0.3 |
| 58 | 1.73 | 7.0 | 0.137 | 0.0952 | 0.1 |
| 59 | 1.75 | 7.0 | 0.142 | 0.0894 | 0.1 |
| 60 | 1.76 | 7.0 | 0.126 | 0.0946 | 0.1 |
| 61 | 1.77 | 7.0 | 0.143 | 0.0916 | 0.1 |
| 62 | 1.79 | 7.0 | 0.151 | 0.0904 | 0.1 |
| 63 | 1.80 | 7.0 | 0.150 | 0.0858 | 0.2 |
| 64 | 1.82 | 7.0 | 0.131 | 0.0831 | 0.1 |
| 65 | 1.83 | 7.0 | 0.147 | 0.0817 | 0.2 |
| 66 | 1.85 | 7.0 | 0.169 | 0.0840 | 0.2 |
| 67 | 1.86 | 7.0 | 0.127 | 0.0831 | 0.1 |
| 68 | 1.88 | 7.0 | 0.175 | 0.0835 | 0.2 |
| 69 | 1.89 | 7.0 | 0.131 | 0.0843 | 0.1 |
| 70 | 1.91 | 7.0 | 0.161 | 0.0852 | 0.2 |
| 71 | 1.92 | 7.0 | 0.148 | 0.0831 | 0.1 |
| 72 | 1.93 | 7.0 | 0.168 | 0.0838 | 0.2 |
| 73 | 1.95 | 7.0 | 0.189 | 0.0844 | 0.2 |
| 74 | 1.97 | 7.0 | 0.188 | 0.1097 | 0.2 |
| 75 | 1.98 | 7.0 | 0.249 | 0.1017 | 0.4 |
| 76 | 2.00 | 7.0 | 0.303 | 0.0928 | 0.6 |
| 77 | 2.02 | 7.0 | 0.230 | 0.0904 | 0.3 |
| 78 | 2.03 | 7.0 | 0.197 | 0.0886 | 0.2 |
| 79 | 2.05 | 7.0 | 0.303 | 0.0924 | 0.7 |
| 80 | 2.06 | 7.0 | 0.237 | 0.0898 | 0.3 |
| 81 | 2.08 | 7.0 | 0.242 | 0.0878 | 0.4 |
| 82 | 2.10 | 7.0 | 0.222 | 0.0900 | 0.3 |
| 83 | 2.12 | 7.0 | 0.199 | 0.0966 | 0.2 |
| 84 | 2.13 | 7.0 | 0.241 | 0.0988 | 0.3 |
| 85 | 2.16 | 7.0 | 0.285 | 0.0935 | 0.5 |
| 86 | 2.19 | 7.0 | 0.259 | 0.1094 | 0.3 |
| 87 | 2.21 | 7.0 | 0.339 | 0.1186 | 0.5 |
| 88 | 2.24 | 7.0 | 0.341 | 0.1082 | 0.7 |
| 89 | 2.27 | 7.0 | 0.428 | 0.1144 | 0.9 |
| 90 | 2.29 | 7.0 | 0.220 | 0.1105 | 0.3 |
| 91 | 2.32 | 7.0 | 0.215 | 0.1044 | 0.3 |
| 92 | 2.34 | 7.0 | 0.301 | 0.1075 | 0.5 |
| 93 | 2.36 | 7.0 | 0.220 | 0.1124 | 0.3 |
| 94 | 2.38 | 7.0 | 0.285 | 0.1062 | 0.5 |
| 95 | 2.40 | 7.0 | 0.321 | 0.1086 | 0.6 |
| 96 | 2.43 | 7.0 | 0.258 | 0.1106 | 0.3 |
| 97 | 2.45 | 7.0 | 0.235 | 0.1326 | 0.3 |
| 98 | 2.48 | 7.0 | 0.193 | 0.1254 | 0.1 |
| 99 | 2.51 | 7.0 | 0.232 | 0.1316 | 0.2 |
| 100 | 2.53 | 7.0 | 0.212 | 0.1350 | 0.2 |
| 101 | 2.55 | 6.9 | 0.214 | 0.1316 | 0.2 |
| 102 | 2.57 | 6.9 | 0.249 | 0.1365 | 0.2 |
| 103 | 2.59 | 6.9 | 0.202 | 0.1266 | 0.2 |
| 104 | 2.61 | 6.9 | 0.168 | 0.1352 | 0.1 |
| 105 | 2.63 | 6.9 | 0.168 | 0.1328 | 0.1 |
| 106 | 2.66 | 6.9 | 0.161 | 0.1354 | 0.1 |
| 107 | 2.68 | 6.9 | 0.183 | 0.1322 | 0.1 |
| 108 | 2.70 | 6.9 | 0.163 | 0.1307 | 0.1 |
| 109 | 2.72 | 6.9 | 0.133 | 0.1337 | 0.1 |
| 110 | 2.74 | 6.9 | 0.172 | 0.1330 | 0.1 |
| 111 | 2.77 | 6.9 | 0.145 | 0.1345 | 0.1 |
| 112 | 2.80 | 6.9 | 0.166 | 0.1293 | 0.1 |
| 113 | 2.82 | 6.9 | 0.136 | 0.1270 | 0.1 |
| 114 | 2.84 | 6.9 | 0.162 | 0.1251 | 0.1 |
| 115 | 2.86 | 6.9 | 0.163 | 0.1239 | 0.1 |
| 116 | 2.89 | 6.9 | 0.156 | 0.1202 | 0.1 |
| 117 | 2.93 | 6.9 | 0.134 | 0.1273 | 0.1 |
| 118 | 2.95 | 6.9 | 0.121 | 0.1264 | 0.1 |
| 119 | 2.96 | 6.9 | 0.106 | 0.1256 | 0.0 |
| 120 | 2.98 | 6.9 | 0.125 | 0.1273 | 0.1 |
| 121 | 3.00 | 6.9 | 0.128 | 0.1278 | 0.1 |
| 122 | 3.02 | 6.9 | 0.130 | 0.1316 | 0.1 |
| 123 | 3.04 | 6.9 | 0.143 | 0.1334 | 0.1 |
| 124 | 3.06 | 6.9 | 0.160 | 0.1340 | 0.1 |
| 125 | 3.08 | 6.9 | 0.138 | 0.1291 | 0.1 |
| 126 | 3.10 | 6.9 | 0.114 | 0.1341 | 0.1 |
| 127 | 3.12 | 6.9 | 0.094 | 0.1339 | 0.0 |
| 128 | 3.13 | 6.9 | 0.108 | 0.1359 | 0.0 |
| 129 | 3.15 | 6.9 | 0.079 | 0.1418 | 0.0 |
| 130 | 3.16 | 6.9 | 0.110 | 0.1389 | 0.0 |
| 131 | 3.17 | 6.9 | 0.104 | 0.1450 | 0.0 |
| 132 | 3.18 | 6.9 | 0.083 | 0.1389 | 0.0 |
| 133 | 3.20 | 6.9 | 0.089 | 0.1381 | 0.0 |
| 134 | 3.22 | 6.9 | 0.129 | 0.1371 | 0.1 |
| 135 | 3.24 | 6.9 | 0.123 | 0.1361 | 0.1 |
| 136 | 3.26 | 6.9 | 0.077 | 0.1329 | 0.0 |
| 137 | 3.27 | 6.9 | 0.090 | 0.1314 | 0.0 |
| 138 | 3.29 | 6.9 | 0.132 | 0.1345 | 0.1 |
| 139 | 3.31 | 6.9 | 0.082 | 0.1515 | 0.0 |
| 140 | 3.34 | 6.9 | 0.047 | 0.1375 | 0.0 |
| 141 | 3.39 | 6.9 | 0.055 | 0.1416 | 0.0 |
| 142 | 3.41 | 6.9 | 0.067 | 0.1410 | 0.0 |
| 143 | 3.45 | 6.9 | 0.080 | 0.1570 | 0.0 |
| 144 | 3.48 | 6.9 | 0.111 | 0.1452 | 0.0 |
| 145 | 4.19 | 6.8 | 0.036 | 0.3724 | 0.0 |
| 146 | 4.55 | 6.7 | 0.078 | 0.4062 | 0.0 |
| 147 | 4.71 | 6.7 | 0.052 | 0.4068 | 0.0 |
| 148 | 4.88 | 6.7 | 0.012 | 0.3890 | 0.0 |
| 149 | 4.99 | 6.7 | 0.015 | 0.3599 | 0.0 |
| 150 | 5.04 | 6.7 | 0.024 | 0.2953 | 0.0 |
| 151 | 5.08 | 6.7 | 0.017 | 0.3066 | 0.0 |
| 152 | 5.13 | 6.7 | 0.024 | 0.3998 | 0.0 |
| 153 | 5.25 | 6.6 | 0.035 | 0.2874 | 0.0 |
| 154 | 5.27 | 6.6 | 0.054 | 0.2552 | 0.0 |
| 155 | 5.35 | 6.6 | 0.013 | 0.1805 | 0.0 |
| 156 | 5.57 | 6.6 | 0.015 | 0.4368 | 0.0 |
| 157 | 5.83 | 6.6 | 0.072 | 0.4599 | 0.0 |
| 158 | 5.90 | 6.5 | 0.042 | 0.4540 | 0.0 |
| 159 | 5.99 | 6.5 | 0.021 | 0.1707 | 0.0 |
| 160 | 6.25 | 6.5 | 0.053 | 0.3929 | 0.0 |
| 161 | 6.31 | 6.5 | 0.068 | 0.2609 | 0.0 |
| 162 | 6.45 | 6.5 | 0.006 | 0.4096 | 0.0 |
| 163 | 6.61 | 6.4 | 0.025 | 0.2590 | 0.0 |
| 164 | 6.67 | 6.4 | 0.072 | 0.1883 | 0.0 |
| 165 | 6.81 | 6.4 | 0.053 | 0.4206 | 0.0 |
| 166 | 6.85 | 6.4 | 0.019 | 0.3027 | 0.0 |
| 167 | 7.05 | 6.3 | 0.014 | 0.3141 | 0.0 |
| 168 | 7.11 | 6.3 | 0.017 | 0.5865 | 0.0 |
| 169 | 7.43 | 6.3 | 0.033 | 0.3576 | 0.0 |
| 170 | 7.93 | 6.2 | 0.049 | 0.3744 | 0.0 |
| 171 | 8.03 | 6.2 | 0.035 | 0.1419 | 0.0 |
| 172 | 8.18 | 6.1 | 0.019 | 0.3350 | 0.0 |
| 173 | 8.22 | 6.1 | 0.019 | 0.4377 | 0.0 |
| 174 | 8.42 | 6.1 | 0.088 | 0.3532 | 0.0 |
| 175 | 8.53 | 6.0 | 0.021 | 0.3220 | 0.0 |
| 176 | 8.66 | 6.0 | 0.035 | 0.2844 | 0.0 |
| 177 | 9.50 | 5.8 | 0.022 | 0.2219 | 0.0 |
| 178 | 10.51 | 5.6 | 0.048 | 0.1644 | 0.0 |
| 179 | 10.73 | 5.5 | 0.045 | 0.1887 | 0.0 |
| 180 | 11.57 | 5.3 | 0.083 | 0.1280 | 0.0 |

The heat capacity comes to 1.23 MJ/(m³ K), and the last column to 0.0631 W/(m K). The mean mode moves at 0.18 km/s and has a width of 0.16 THz, against a mean spacing between branches of 11.60/180 = 0.064 THz. Weighted by the particle conductivity, the median speed is 0.93 km/s, the median lifetime 2.2 ps and the median mean free path 1.7 nm.

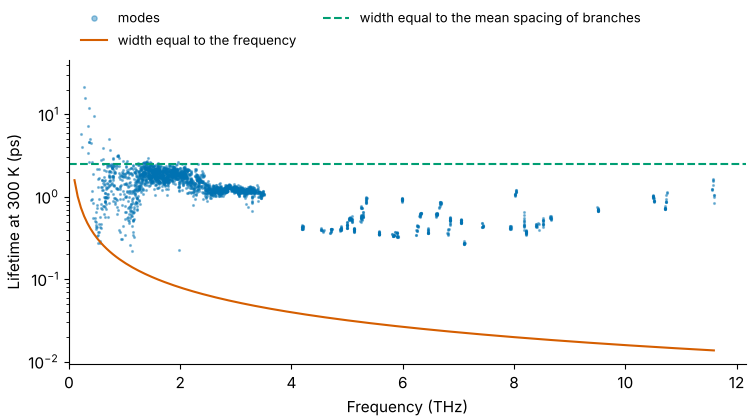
The lifetimes at 300 K of 2,500 modes of S11, picked at random from the mesh's distinct wave vectors. Modes below the dashed line overlap their neighbours, as do some above it where branches crowd. Below the solid line a mode would hardly oscillate, and 2 of those drawn lie there.

#### The conductivity

Conductivities are in W/(m K). x, y and z are the Cartesian axes in which the conventional cell's unit vectors are a = (1.000, −0.004, −0.002), b = (0.304, 0.953, 0.002), c = (0.002, 0.006, 1.000).

| T (K) | xx | yy | zz | yz | xz | xy | Mean as particles | Mean between branches | Mean in total | Width ÷ frequency, capped at 100%, mean by heat capacity |
| --- | --- | --- | --- | --- | --- | --- | --- | --- | --- | --- |
| 50 | 0.678 | 0.629 | 0.299 | −0.012 | −0.001 | −0.034 | 0.378 | 0.157 | 0.535 | 1.3% |
| 100 | 0.516 | 0.489 | 0.205 | −0.005 | −0.002 | −0.015 | 0.189 | 0.214 | 0.403 | 2.4% |
| 150 | 0.448 | 0.428 | 0.179 | −0.002 | −0.002 | −0.010 | 0.126 | 0.225 | 0.352 | 3.6% |
| 200 | 0.408 | 0.390 | 0.167 | −0.001 | −0.002 | −0.009 | 0.095 | 0.227 | 0.322 | 4.7% |
| 300 | 0.358 | 0.344 | 0.156 | −0.001 | −0.002 | −0.007 | 0.063 | 0.223 | 0.286 | 7.0% |
| 400 | 0.328 | 0.316 | 0.152 | 0.000 | −0.002 | −0.007 | 0.047 | 0.218 | 0.265 | 9.3% |
| 500 | 0.307 | 0.297 | 0.150 | 0.000 | −0.002 | −0.007 | 0.038 | 0.213 | 0.251 | 11.5% |
| 600 | 0.292 | 0.282 | 0.148 | 0.000 | −0.002 | −0.007 | 0.032 | 0.209 | 0.241 | 13.6% |
| 750 | 0.275 | 0.266 | 0.148 | 0.000 | −0.002 | −0.007 | 0.025 | 0.204 | 0.229 | 16.8% |
| 900 | 0.262 | 0.254 | 0.148 | 0.000 | −0.002 | −0.008 | 0.021 | 0.200 | 0.221 | 19.8% |

At 300 K the principal values are 0.156, 0.341 and 0.361, and the terms between branches give 78% of the mean. From 300 to 600 K the mean goes as T to the power −0.25, where particles with a classical heat capacity would give −1. The value at 50 K hangs on few modes, and is the least sure.

With the heat capacity C, the mean conductivity gives the diffusivity κ/C, which sets how fast a change of temperature spreads, and the effusivity √(κC), which sets how much heat a surface takes up.

| T (K) | κ (W/(m K)) | C (MJ/(m³ K)) | Diffusivity (mm²/s) | Effusivity (W √s/(m² K)) |
| --- | --- | --- | --- | --- |
| 100 | 0.403 | 1.04 | 0.386 | 650 |
| 300 | 0.286 | 1.23 | 0.232 | 590 |
| 600 | 0.241 | 1.26 | 0.191 | 550 |

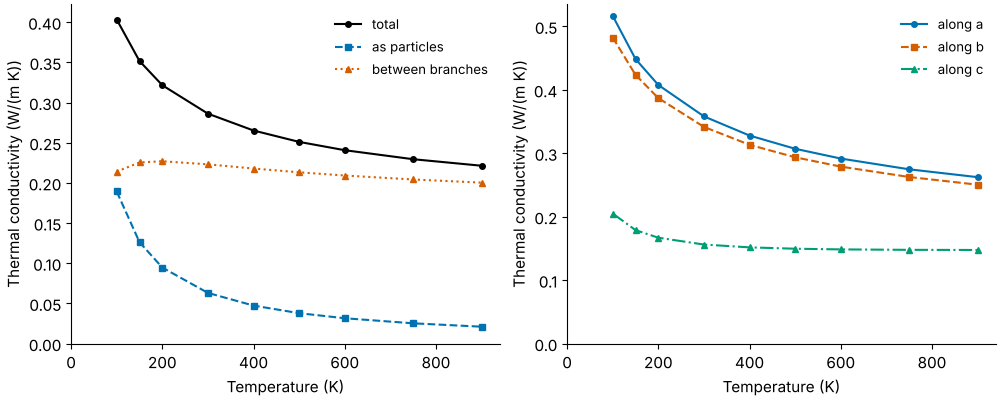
The lattice's thermal conductivity of S11, from the first run (on a mesh, with Lorentzian lines), as the mean over directions with its two parts (left), and in total along the conventional cell's axes (right).

#### Which phonons carry it

| Frequency (THz) | Particle conductivity at 300 K (mW/(m K)) |
| --- | --- |
| 0.00 to 0.58 | 26.6 |
| 0.58 to 1.16 | 13.3 |
| 1.16 to 1.74 | 7.0 |
| 1.74 to 2.32 | 9.5 |
| 2.32 to 2.90 | 5.2 |
| 2.90 to 3.48 | 1.3 |
| 3.48 to 4.06 | 0.0 |
| 4.06 to 4.64 | 0.0 |
| 4.64 to 5.22 | 0.0 |
| 5.22 to 5.80 | 0.0 |
| 5.80 to 6.38 | 0.0 |
| 6.38 to 6.96 | 0.0 |
| 6.96 to 7.54 | 0.0 |
| 7.54 to 8.12 | 0.0 |
| 8.12 to 8.70 | 0.0 |
| 8.70 to 9.28 | 0.0 |
| 9.28 to 9.86 | 0.0 |
| 9.86 to 10.44 | 0.0 |
| 10.44 to 11.02 | 0.0 |
| 11.02 to 11.60 | 0.0 |

| Mean free path up to (nm) | Share of the particle conductivity |
| --- | --- |
| 0.12 | 0.8% |
| 0.24 | 4.3% |
| 0.48 | 17.0% |
| 0.96 | 36.5% |
| 1.9 | 52.9% |
| 3.9 | 60.2% |
| 7.7 | 70.9% |
| 15 | 80.4% |
| 31 | 89.4% |

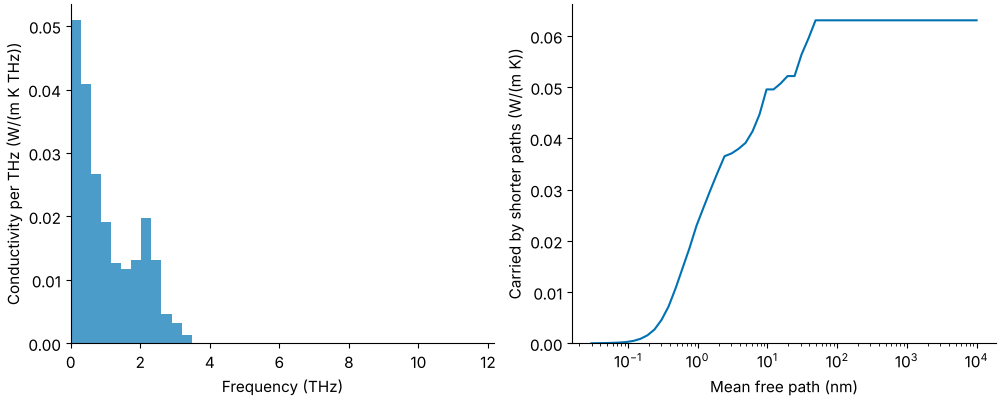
Which phonons of S11 carry the particle part of the conductivity at 300 K, by frequency (left) and accumulated over mean free path (right). Half of it comes from under 0.8 THz, and half from paths shorter than 1.7 nm.

Walls a distance L apart add a rate of about v/L to each mode. This is the mean conductivity with them, taking the terms between branches as unchanged, beside that of an isotopically pure crystal.

| T (K) | Large crystal | L = 10 nm | L = 30 nm | L = 100 nm | L = 1,000 nm | No isotopes |
| --- | --- | --- | --- | --- | --- | --- |
| 100 | 0.403 | 0.316 | 0.346 | 0.373 | 0.398 | 0.404 |
| 300 | 0.286 | 0.268 | 0.276 | 0.282 | 0.286 | 0.286 |
| 600 | 0.241 | 0.234 | 0.238 | 0.240 | 0.241 | 0.241 |

#### Convergence

At 300 K, as means over directions in W/(m K):

| Run | Wave vectors | Range of the constants (Å) | As particles | Between branches | Total |
| --- | --- | --- | --- | --- | --- |
| Main | 72 | 6.99 | 0.063 | 0.223 | 0.286 |
| Coarser mesh | 24 | 6.99 | 0.052 | 0.227 | 0.279 |
| Coarser mesh and shorter range | 24 | 5.73 | 0.062 | 0.231 | 0.292 |

The runs' differences give an error bar on the mean at 300 K. Where the finer mesh gives more, what a mesh misses is taken to go as its spacing.

| Source | Arithmetic | Change (W/(m K)) |
| --- | --- | --- |
| Mesh, carried on to an endless one | (0.286 − 0.279)/(∛(72/24) − 1) | 0.016 |
| Range of the constants | 0.292 − 0.279 | 0.013 |

The root of the sum of their squares is 0.021 W/(m K).

A finite mesh misses the longest sound waves, and relaxation times treat collisions that keep the crystal momentum as if they resisted the flow. Both tend to make the value too low, and leaving out four-phonon scattering and defects makes it too high.

### The polymorph's values

At 300 K the mean is 0.286 ± 0.021 W/(m K). That bar is the mean's alone, and covers the mesh and the range of the third-order constants, but those constants weren't tested against DFT for S11. It doesn't cover the harmonic supercell's size, four-phonon scattering, the shift of frequencies with temperature or defects, which may matter more.

At 300 K S11 conducts 0.358, 0.342 and 0.156 W/(m K) along its conventional axes a, b and c. Half of its particle part comes from mean free paths under 1.7 nm, and grains of 30 nm would bring the mean down to 0.276 W/(m K).

This is the lattice's part alone. If it is a metal, as in the DFT that relaxed it, the electrons carry heat too and scatter the phonons, and both are left out. For these phonons DFT's structure of S11 was relaxed afresh in PET-MAD, which changed it by −0.5% in volume and up to 0.82 Å in an atom's place. The phonons are those of the result, which can differ from the search's structure too. The potential has no spins, so magnetic order, its heat capacity and its coupling to the lattice are left out. In S11 41% of the rms force at 600 K isn't harmonic, so its values at that temperature and above are rough. No separate long-range electric term is added to the phonons, so the splitting of longitudinal from transverse optical modes is missing at Γ and rough near it. The values are for a perfect crystal, and assume that the phase survives at each temperature.



Further known sources of error: the mesh of k-points or wave vectors.

## Powder patterns and thermal motion of polymorph S11

DFT here is VASP in r²SCAN+rVV10.

The potential here is PET-MAD (pet-mad-s v1.6.0), an open one that learned r²SCAN and covers these elements. It has no spin–orbit coupling, and no bar covers that. Po is given a mass of 208.98, and the heat and damage of radioactive decay are left out.

A powder pattern is how a laboratory would recognise the phase. The lines' places follow from the cell by Bragg's law, λ = 2d sin θ, and their strengths from the structure factor F = Σ f·exp(−2π² g·U·g)·exp(2πi g·r), summed over the atoms. Here g is the reciprocal vector of length 1/d, r an atom's place, U its tensor of mean square displacements, and f its scattering strength. For X-rays f starts at the atomic number and falls with sin θ/λ, and for neutrons it's a fixed length, which doesn't grow with the atomic number. Both come from standard tables for neutral, natural atoms. The wavelength is set to λ = 1.5406 Å (copper Kα₁) throughout.

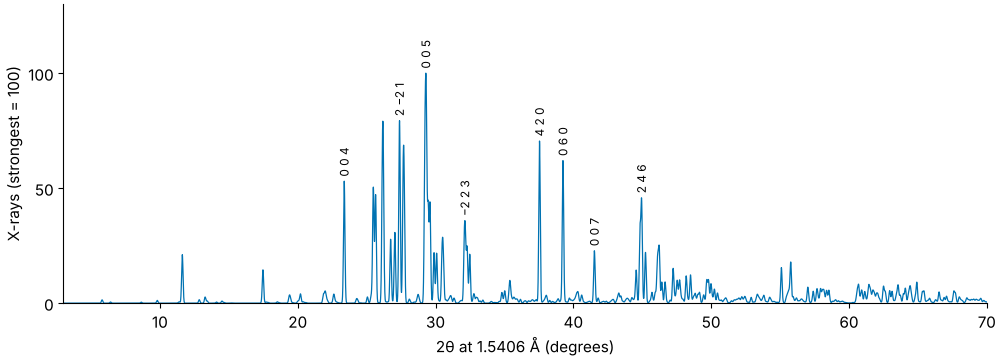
The calculated powder pattern of S11, for X-rays. Lines are given a full width of 0.12°, and some strong peaks are labelled, in the conventional cell of S11, by the reflection that adds the most at their top.

### Polymorph S11

DFT's static cell, in P1, has a = 9.530, b = 14.501 and c = 15.030 Å, with α = 89.8°, β = 89.8° and γ = 71.5°. The thermal strain comes from PET-MAD's phonons in twelve strained cells. To first order it is the elastic compliance times Σ E·γ/V, where E is a mode's energy with its zero-point part, γ its Grüneisen tensor and V the volume. At 300 K that gives 0.48%, 0.13% and 1.21% along a, b and c. The cell then has a = 9.576, b = 14.521 and c = 15.211 Å, with α = 89.7°, β = 89.6° and γ = 71.4°, which is 1.8% larger in volume. The fractional coordinates are left as DFT's.

#### Thermal motion

An atom of mass m has U = Σ E·e·e*/(m·ω²), averaged over the mesh's wave vectors and summed over the branches, where E is a mode's energy with its zero-point part and e the atom's part of its eigenvector. These come from PET-MAD's harmonic phonons, on a mesh of 8×6×6. A finite mesh misses a little of the longest waves' motion. At 300 K the distinct sites have the following, in Å², with B = 8π²U for the mean.

| Element and Wyckoff letter | x | y | z | Least U | Middle | Greatest | Mean U | B |
| --- | --- | --- | --- | --- | --- | --- | --- | --- |
| V a | 0.9508 | 0.8915 | 0.4152 | 0.0144 | 0.0178 | 0.0391 | 0.0238 | 1.88 |
| V a | 0.0986 | 0.0652 | 0.4189 | 0.0126 | 0.0157 | 0.0202 | 0.0162 | 1.28 |
| V a | 0.7132 | 0.8187 | 0.5906 | 0.0133 | 0.0184 | 0.0347 | 0.0221 | 1.75 |
| V a | 0.4680 | 0.2990 | 0.5900 | 0.0101 | 0.0171 | 0.0180 | 0.0151 | 1.19 |
| V a | 0.3181 | 0.3973 | 0.4350 | 0.0099 | 0.0159 | 0.0205 | 0.0154 | 1.22 |
| V a | 0.5921 | 0.3852 | 0.4265 | 0.0102 | 0.0170 | 0.0227 | 0.0166 | 1.31 |
| V a | 0.0065 | 0.1957 | 0.5865 | 0.0104 | 0.0190 | 0.0229 | 0.0174 | 1.38 |
| V a | 0.8034 | 0.6463 | 0.5839 | 0.0101 | 0.0192 | 0.0225 | 0.0173 | 1.37 |
| V a | 0.5806 | 0.7298 | 0.4259 | 0.0099 | 0.0222 | 0.0242 | 0.0188 | 1.48 |
| V a | 0.8513 | 0.7283 | 0.4280 | 0.0114 | 0.0186 | 0.0366 | 0.0222 | 1.75 |
| V a | 0.3957 | 0.4737 | 0.5904 | 0.0099 | 0.0166 | 0.0184 | 0.0150 | 1.18 |
| V a | 0.1551 | 0.9280 | 0.5857 | 0.0117 | 0.0178 | 0.0217 | 0.0171 | 1.35 |
| Sr a | 0.1874 | 0.8992 | 0.1897 | 0.0152 | 0.0172 | 0.0191 | 0.0172 | 1.36 |
| Sr a | 0.6690 | 0.9036 | 0.1974 | 0.0171 | 0.0204 | 0.0237 | 0.0204 | 1.61 |
| Sr a | 0.3341 | 0.0624 | 0.8139 | 0.0160 | 0.0184 | 0.0231 | 0.0192 | 1.51 |
| Sr a | 0.5220 | 0.7281 | 0.8309 | 0.0165 | 0.0171 | 0.0204 | 0.0180 | 1.42 |
| Sr a | 0.5063 | 0.2262 | 0.1964 | 0.0178 | 0.0191 | 0.0260 | 0.0210 | 1.65 |
| Sr a | 0.0157 | 0.2277 | 0.1940 | 0.0173 | 0.0190 | 0.0202 | 0.0189 | 1.49 |
| Sr a | 0.6727 | 0.3967 | 0.8294 | 0.0170 | 0.0189 | 0.0219 | 0.0193 | 1.52 |
| Sr a | 0.8497 | 0.0600 | 0.8231 | 0.0162 | 0.0168 | 0.0201 | 0.0177 | 1.40 |
| Sr a | 0.8512 | 0.5632 | 0.1960 | 0.0167 | 0.0170 | 0.0187 | 0.0175 | 1.38 |
| Sr a | 0.3513 | 0.5628 | 0.1933 | 0.0166 | 0.0182 | 0.0187 | 0.0178 | 1.41 |
| Sr a | 0.0045 | 0.7288 | 0.8266 | 0.0160 | 0.0179 | 0.0198 | 0.0179 | 1.41 |
| Sr a | 0.1878 | 0.3943 | 0.8255 | 0.0173 | 0.0181 | 0.0188 | 0.0181 | 1.43 |
| Po a | 0.9291 | 0.8948 | 0.0155 | 0.0137 | 0.0152 | 0.0219 | 0.0169 | 1.34 |
| Po a | 0.7685 | 0.7326 | 0.0112 | 0.0135 | 0.0144 | 0.0186 | 0.0155 | 1.22 |
| Po a | 0.2941 | 0.0655 | 0.5715 | 0.0157 | 0.0162 | 0.0353 | 0.0224 | 1.77 |
| Po a | 0.5035 | 0.7256 | 0.6015 | 0.0160 | 0.0187 | 0.0448 | 0.0265 | 2.09 |
| Po a | 0.5159 | 0.2149 | 0.4285 | 0.0140 | 0.0165 | 0.0338 | 0.0214 | 1.69 |
| Po a | 0.6383 | 0.9117 | 0.4318 | 0.0180 | 0.0218 | 0.0266 | 0.0221 | 1.75 |
| Po a | 0.5236 | 0.7284 | 0.2425 | 0.0122 | 0.0153 | 0.0175 | 0.0150 | 1.18 |
| Po a | 0.3158 | 0.0646 | 0.2764 | 0.0142 | 0.0170 | 0.0205 | 0.0173 | 1.36 |
| Po a | 0.6785 | 0.8959 | 0.7548 | 0.0129 | 0.0163 | 0.0207 | 0.0166 | 1.31 |
| Po a | 0.1766 | 0.8892 | 0.7701 | 0.0131 | 0.0146 | 0.0184 | 0.0154 | 1.21 |
| Po a | 0.5965 | 0.0643 | 0.0099 | 0.0150 | 0.0180 | 0.0233 | 0.0187 | 1.48 |
| Po a | 0.4335 | 0.8979 | 0.0088 | 0.0144 | 0.0149 | 0.0185 | 0.0159 | 1.26 |
| Po a | 0.2620 | 0.2332 | 0.0095 | 0.0144 | 0.0150 | 0.0207 | 0.0167 | 1.32 |
| Po a | 0.0961 | 0.0612 | 0.0052 | 0.0144 | 0.0149 | 0.0198 | 0.0164 | 1.29 |
| Po a | 0.6956 | 0.3800 | 0.5990 | 0.0158 | 0.0173 | 0.0350 | 0.0227 | 1.79 |
| Po a | 0.8793 | 0.0505 | 0.5545 | 0.0154 | 0.0167 | 0.0292 | 0.0205 | 1.61 |
| Po a | 0.8252 | 0.5462 | 0.4286 | 0.0151 | 0.0194 | 0.0415 | 0.0254 | 2.00 |
| Po a | 0.9877 | 0.2662 | 0.4216 | 0.0161 | 0.0169 | 0.0370 | 0.0233 | 1.84 |
| Po a | 0.8781 | 0.0534 | 0.2849 | 0.0144 | 0.0188 | 0.0202 | 0.0178 | 1.41 |
| Po a | 0.6742 | 0.3902 | 0.2508 | 0.0122 | 0.0172 | 0.0187 | 0.0160 | 1.27 |
| Po a | 0.0052 | 0.2321 | 0.7674 | 0.0122 | 0.0161 | 0.0179 | 0.0154 | 1.22 |
| Po a | 0.5163 | 0.2247 | 0.7578 | 0.0115 | 0.0165 | 0.0177 | 0.0153 | 1.20 |
| Po a | 0.9342 | 0.3993 | 0.0110 | 0.0144 | 0.0151 | 0.0189 | 0.0162 | 1.28 |
| Po a | 0.7646 | 0.2271 | 0.0145 | 0.0148 | 0.0163 | 0.0195 | 0.0169 | 1.33 |
| Po a | 0.5993 | 0.5584 | 0.0111 | 0.0137 | 0.0146 | 0.0213 | 0.0165 | 1.31 |
| Po a | 0.4260 | 0.3918 | 0.0078 | 0.0137 | 0.0145 | 0.0181 | 0.0154 | 1.22 |
| Po a | 0.0204 | 0.7415 | 0.5706 | 0.0153 | 0.0188 | 0.0231 | 0.0191 | 1.51 |
| Po a | 0.1645 | 0.3994 | 0.5886 | 0.0154 | 0.0171 | 0.0332 | 0.0219 | 1.73 |
| Po a | 0.2544 | 0.8586 | 0.4204 | 0.0134 | 0.0155 | 0.0259 | 0.0183 | 1.44 |
| Po a | 0.3738 | 0.5723 | 0.4328 | 0.0138 | 0.0159 | 0.0399 | 0.0232 | 1.83 |
| Po a | 0.1909 | 0.4022 | 0.2722 | 0.0123 | 0.0172 | 0.0194 | 0.0163 | 1.29 |
| Po a | 0.0017 | 0.7368 | 0.2753 | 0.0133 | 0.0180 | 0.0189 | 0.0168 | 1.32 |
| Po a | 0.3479 | 0.5613 | 0.7527 | 0.0116 | 0.0164 | 0.0206 | 0.0162 | 1.28 |
| Po a | 0.8495 | 0.5639 | 0.7522 | 0.0134 | 0.0165 | 0.0187 | 0.0162 | 1.28 |
| Po a | 0.2627 | 0.7264 | 0.0080 | 0.0137 | 0.0147 | 0.0214 | 0.0166 | 1.31 |
| Po a | 0.0963 | 0.5643 | 0.0126 | 0.0139 | 0.0152 | 0.0184 | 0.0158 | 1.25 |

| T (K) | Mean U of V | Mean U of Sr | Mean U of Po |
| --- | --- | --- | --- |
| 0 | 0.0023 | 0.0025 | 0.0016 |
| 100 | 0.0066 | 0.0066 | 0.0063 |
| 200 | 0.0123 | 0.0125 | 0.0122 |
| 300 | 0.0181 | 0.0186 | 0.0183 |
| 400 | 0.0240 | 0.0247 | 0.0244 |
| 600 | 0.0358 | 0.0369 | 0.0365 |
| 900 | 0.0535 | 0.0553 | 0.0547 |

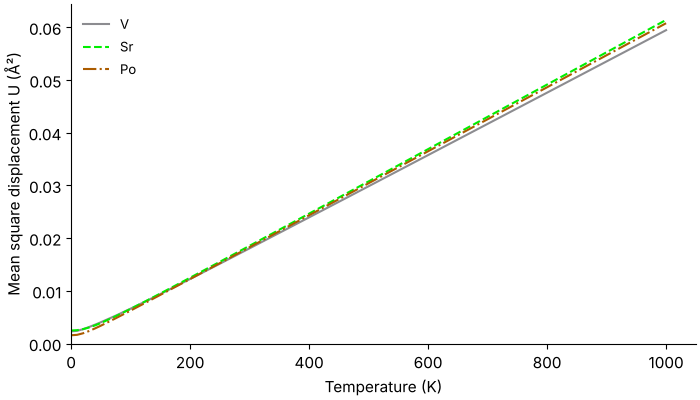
The harmonic mean square displacement along one direction in S11, averaged over directions and over each element's atoms. What remains at 0 K is zero-point motion.

#### The strongest X-ray line, worked through

For 4 2 0, d = 2.3937 Å, so 2θ = 37.54° and sin θ/λ = 0.2089 per Å. Each element's sum is over its atoms in the calculated cell of 60, and holds their phases and thermal factors.

| Element | f (electrons) | Sum, real part | Imaginary part |
| --- | --- | --- | --- |
| V | 16.73 | −4.887 | −0.514 |
| Sr | 29.62 | −11.033 | −0.658 |
| Po | 70.10 | −30.277 | −1.915 |

Adding f times each sum gives |F| = 2536.2 electrons. The line's strength is |F|² times the number of equivalent reflections, 2, times the Lorentz and polarisation factor (1 + cos²2θ)/(sin²θ·cos θ) = 16.6.

#### Lines

From 2θ = 3.1° to 70°, 272 distinct reflections reach 1% of the strongest for X-rays. These are the 150 strongest. Reflections that overlap are listed apart.

| h k l | d (Å) | 2θ (°) | Equivalents | X-ray F (electrons) | X-ray strength (strongest = 100) |
| --- | --- | --- | --- | --- | --- |
| 0 0 2 | 7.6055 | 11.63 | 2 | 408.4 | 30.0 |
| 0 0 3 | 5.0703 | 17.48 | 2 | 512.8 | 20.6 |
| 2 1 1 | 4.5749 | 19.39 | 2 | 236.1 | 3.5 |
| 2 1 −1 | 4.5583 | 19.46 | 2 | 207.8 | 2.7 |
| 0 3 1 | 4.3951 | 20.19 | 2 | 227.9 | 3.0 |
| 0 3 −1 | 4.3891 | 20.22 | 2 | 217.0 | 2.7 |
| 2 1 2 | 4.0632 | 21.86 | 2 | 265.6 | 3.5 |
| 2 1 −2 | 4.0401 | 21.98 | 2 | 287.2 | 4.0 |
| 0 3 2 | 3.9326 | 22.59 | 2 | 254.7 | 3.0 |
| 0 3 −2 | 3.9239 | 22.64 | 2 | 267.5 | 3.3 |
| 0 0 4 | 3.8027 | 23.37 | 2 | 1325.1 | 75.4 |
| 1 0 4 | 3.5138 | 25.33 | 2 | 286.5 | 3.0 |
| 1 0 −4 | 3.5008 | 25.42 | 2 | 323.1 | 3.8 |
| 2 1 3 | 3.4920 | 25.49 | 2 | 1374.0 | 67.6 |
| 2 1 −3 | 3.4700 | 25.65 | 2 | 1363.5 | 65.6 |
| 0 3 3 | 3.4060 | 26.14 | 2 | 1421.0 | 68.5 |
| 0 3 −3 | 3.3976 | 26.21 | 2 | 1443.9 | 70.3 |
| 2 −2 0 | 3.3311 | 26.74 | 2 | 1088.2 | 38.3 |
| 2 4 0 | 3.2937 | 27.05 | 2 | 1156.2 | 42.2 |
| 2 −2 1 | 3.2558 | 27.37 | 2 | 1389.6 | 59.4 |
| −2 2 1 | 3.2523 | 27.40 | 2 | 1379.9 | 58.5 |
| 2 4 1 | 3.2232 | 27.65 | 2 | 1500.3 | 67.8 |
| 2 4 −1 | 3.2150 | 27.72 | 2 | 1380.1 | 57.0 |
| 3 1 −1 | 3.1038 | 28.74 | 2 | 352.7 | 3.5 |
| 2 −2 2 | 3.0542 | 29.22 | 2 | 1501.5 | 60.4 |
| −2 2 2 | 3.0484 | 29.27 | 2 | 1521.1 | 61.7 |
| 0 0 5 | 3.0422 | 29.33 | 2 | 1845.5 | 90.5 |
| 2 4 2 | 3.0293 | 29.46 | 2 | 1460.5 | 56.1 |
| 2 4 −2 | 3.0157 | 29.60 | 2 | 1521.8 | 60.3 |
| 2 1 4 | 2.9869 | 29.89 | 2 | 1100.5 | 30.9 |
| 2 1 −4 | 2.9685 | 30.08 | 2 | 1029.4 | 26.7 |
| 0 3 4 | 2.9313 | 30.47 | 2 | 1017.4 | 25.3 |
| 0 3 −4 | 2.9241 | 30.55 | 2 | 997.7 | 24.2 |
| 1 −4 0 | 2.9229 | 30.56 | 2 | 325.1 | 2.6 |
| 3 2 −2 | 2.9163 | 30.63 | 2 | 340.8 | 2.8 |
| 2 −2 3 | 2.7874 | 32.09 | 2 | 1217.2 | 32.5 |
| −2 2 3 | 2.7807 | 32.16 | 2 | 1191.1 | 30.9 |
| 0 2 −5 | 2.7798 | 32.17 | 2 | 336.7 | 2.5 |
| 2 4 3 | 2.7699 | 32.29 | 2 | 1217.7 | 32.0 |
| 2 4 −3 | 2.7544 | 32.48 | 2 | 1183.3 | 29.9 |
| 1 5 2 | 2.7167 | 32.94 | 2 | 357.1 | 2.6 |
| 2 1 5 | 2.5750 | 34.81 | 2 | 573.7 | 6.0 |
| 2 1 −5 | 2.5603 | 35.02 | 2 | 631.3 | 7.2 |
| 0 3 5 | 2.5383 | 35.33 | 2 | 474.6 | 4.0 |
| 0 0 6 | 2.5352 | 35.38 | 2 | 543.4 | 5.2 |
| 0 3 −5 | 2.5325 | 35.42 | 2 | 489.1 | 4.2 |
| 4 2 0 | 2.3937 | 37.54 | 2 | 2536.2 | 100.0 |
| 4 2 −1 | 2.3623 | 38.06 | 2 | 410.0 | 2.5 |
| 0 6 0 | 2.2937 | 39.25 | 2 | 2498.7 | 88.0 |
| 3 −2 3 | 2.2394 | 40.24 | 2 | 461.3 | 2.8 |
| −3 2 3 | 2.2334 | 40.35 | 2 | 462.6 | 2.8 |
| 3 4 −4 | 2.2201 | 40.60 | 2 | 518.4 | 3.5 |
| 0 0 7 | 2.1730 | 41.52 | 2 | 1576.6 | 30.9 |
| 4 2 −3 | 2.1593 | 41.80 | 2 | 503.3 | 3.1 |
| 3 −2 4 | 2.0875 | 43.31 | 2 | 565.7 | 3.6 |
| −3 2 4 | 2.0810 | 43.45 | 2 | 569.7 | 3.6 |
| 4 2 4 | 2.0316 | 44.56 | 2 | 1240.2 | 16.3 |
| 4 2 −4 | 2.0200 | 44.83 | 2 | 1112.1 | 12.9 |
| 2 −2 6 | 2.0199 | 44.84 | 2 | 1681.7 | 29.6 |
| 2 4 6 | 2.0150 | 44.95 | 2 | 1748.6 | 31.8 |
| −2 2 6 | 2.0149 | 44.95 | 2 | 1686.7 | 29.6 |
| 2 4 −6 | 2.0030 | 45.23 | 2 | 1718.9 | 30.3 |
| 2 1 7 | 1.9834 | 45.71 | 2 | 747.6 | 5.6 |
| 2 1 −7 | 1.9740 | 45.94 | 2 | 709.1 | 5.0 |
| 4 −1 3 | 1.9686 | 46.07 | 2 | 1055.8 | 11.0 |
| 0 6 4 | 1.9663 | 46.13 | 2 | 1214.0 | 14.5 |
| 0 3 7 | 1.9657 | 46.14 | 2 | 848.0 | 7.1 |
| −4 1 3 | 1.9623 | 46.23 | 2 | 1024.0 | 10.2 |
| 0 6 −4 | 1.9619 | 46.24 | 2 | 1199.7 | 14.0 |
| 0 3 −7 | 1.9619 | 46.24 | 2 | 851.8 | 7.1 |
| 4 5 3 | 1.9546 | 46.42 | 2 | 1141.9 | 12.6 |
| 4 5 −3 | 1.9453 | 46.65 | 2 | 1133.9 | 12.3 |
| 2 −5 3 | 1.9229 | 47.23 | 2 | 1048.7 | 10.2 |
| −2 5 3 | 1.9223 | 47.25 | 2 | 1022.5 | 9.7 |
| 2 7 3 | 1.9114 | 47.53 | 2 | 1133.3 | 11.8 |
| 2 7 −3 | 1.9048 | 47.71 | 2 | 1159.2 | 12.2 |
| 0 0 8 | 1.9014 | 47.80 | 2 | 611.3 | 3.4 |
| 4 2 5 | 1.8870 | 48.18 | 2 | 1321.9 | 15.5 |
| 4 2 −5 | 1.8754 | 48.50 | 2 | 1367.6 | 16.4 |
| 4 −1 4 | 1.8633 | 48.84 | 2 | 720.0 | 4.5 |
| −4 1 4 | 1.8562 | 49.04 | 2 | 696.3 | 4.1 |
| 4 5 4 | 1.8519 | 49.16 | 2 | 851.4 | 6.2 |
| 4 5 −4 | 1.8414 | 49.46 | 2 | 724.6 | 4.4 |
| 0 6 5 | 1.8337 | 49.68 | 2 | 1248.2 | 12.9 |
| 0 6 −5 | 1.8293 | 49.81 | 2 | 1269.9 | 13.3 |
| 2 −5 4 | 1.8237 | 49.97 | 2 | 785.8 | 5.1 |
| −2 5 4 | 1.8230 | 49.99 | 2 | 829.4 | 5.6 |
| 2 7 4 | 1.8148 | 50.23 | 2 | 950.5 | 7.3 |
| 2 7 −4 | 1.8072 | 50.46 | 2 | 845.7 | 5.7 |
| 0 0 9 | 1.6901 | 54.23 | 2 | 628.5 | 2.7 |
| 4 −4 0 | 1.6656 | 55.10 | 2 | 1814.3 | 21.6 |
| 2 −2 8 | 1.6532 | 55.54 | 2 | 754.5 | 3.7 |
| 2 4 8 | 1.6511 | 55.62 | 2 | 797.8 | 4.1 |
| −2 2 8 | 1.6495 | 55.68 | 2 | 735.4 | 3.5 |
| 4 8 0 | 1.6469 | 55.77 | 2 | 1966.0 | 24.6 |
| 2 4 −8 | 1.6423 | 55.94 | 2 | 735.3 | 3.4 |
| 4 2 7 | 1.6140 | 57.01 | 2 | 1159.8 | 8.2 |
| 4 2 −7 | 1.6039 | 57.41 | 2 | 1056.9 | 6.7 |
| 2 1 9 | 1.5969 | 57.68 | 2 | 1154.8 | 7.9 |
| 2 1 −9 | 1.5905 | 57.93 | 2 | 1125.0 | 7.4 |
| 0 3 9 | 1.5872 | 58.07 | 2 | 1019.7 | 6.0 |
| 0 3 −9 | 1.5846 | 58.17 | 2 | 1022.4 | 6.1 |
| 0 6 7 | 1.5795 | 58.38 | 2 | 1101.0 | 7.0 |
| 0 6 −7 | 1.5755 | 58.54 | 2 | 1087.9 | 6.8 |
| 4 −4 4 | 1.5271 | 60.59 | 2 | 1080.8 | 6.2 |
| 4 −1 7 | 1.5253 | 60.67 | 2 | 711.7 | 2.7 |
| 6 3 3 | 1.5250 | 60.68 | 2 | 708.5 | 2.6 |
| −4 4 4 | 1.5242 | 60.71 | 2 | 1090.6 | 6.3 |
| 4 5 7 | 1.5198 | 60.91 | 2 | 699.5 | 2.6 |
| 6 3 −3 | 1.5194 | 60.92 | 2 | 685.7 | 2.5 |
| −4 1 7 | 1.5185 | 60.97 | 2 | 702.2 | 2.6 |
| 4 8 4 | 1.5146 | 61.14 | 2 | 1121.2 | 6.5 |
| 2 −2 9 | 1.5088 | 61.40 | 2 | 713.2 | 2.6 |
| 4 8 −4 | 1.5079 | 61.44 | 2 | 998.5 | 5.1 |
| 2 4 9 | 1.5075 | 61.46 | 2 | 743.4 | 2.8 |
| 6 0 1 | 1.5059 | 61.53 | 2 | 762.1 | 3.0 |
| −2 2 9 | 1.5056 | 61.54 | 2 | 764.0 | 3.0 |
| 6 0 −1 | 1.5043 | 61.60 | 2 | 769.4 | 3.0 |
| 2 4 −9 | 1.5000 | 61.80 | 2 | 792.4 | 3.2 |
| 6 6 1 | 1.4957 | 62.00 | 2 | 918.5 | 4.2 |
| 6 6 −1 | 1.4937 | 62.09 | 2 | 753.1 | 2.8 |
| 6 0 2 | 1.4850 | 62.49 | 2 | 1211.4 | 7.2 |
| 6 0 −2 | 1.4820 | 62.63 | 2 | 1133.8 | 6.3 |
| 6 6 2 | 1.4754 | 62.95 | 2 | 1114.5 | 6.0 |
| 6 6 −2 | 1.4716 | 63.13 | 2 | 1184.5 | 6.8 |
| 0 9 3 | 1.4650 | 63.44 | 2 | 777.1 | 2.9 |
| 0 9 −3 | 1.4630 | 63.54 | 2 | 809.2 | 3.1 |
| 4 −4 5 | 1.4625 | 63.56 | 2 | 962.1 | 4.4 |
| −4 4 5 | 1.4593 | 63.72 | 2 | 931.4 | 4.1 |
| −2 8 1 | 1.4548 | 63.94 | 2 | 784.2 | 2.9 |
| 4 8 5 | 1.4520 | 64.08 | 2 | 981.0 | 4.5 |
| 6 0 3 | 1.4515 | 64.11 | 2 | 774.0 | 2.8 |
| 6 0 −3 | 1.4474 | 64.31 | 2 | 891.4 | 3.7 |
| 2 10 1 | 1.4459 | 64.38 | 2 | 842.7 | 3.3 |
| 2 10 −1 | 1.4448 | 64.44 | 2 | 747.2 | 2.6 |
| 4 8 −5 | 1.4446 | 64.45 | 2 | 1047.4 | 5.1 |
| 6 6 3 | 1.4428 | 64.54 | 2 | 837.8 | 3.2 |
| 6 6 −3 | 1.4375 | 64.81 | 2 | 828.6 | 3.1 |
| −2 8 2 | 1.4353 | 64.92 | 2 | 1153.4 | 6.0 |
| 2 −8 2 | 1.4351 | 64.93 | 2 | 1176.6 | 6.3 |
| 2 10 2 | 1.4273 | 65.33 | 2 | 1168.6 | 6.1 |
| 2 10 −2 | 1.4250 | 65.44 | 2 | 1155.3 | 6.0 |
| −2 8 3 | 1.4045 | 66.52 | 2 | 832.5 | 3.0 |
| 2 −8 3 | 1.4041 | 66.54 | 2 | 839.7 | 3.0 |
| 2 10 3 | 1.3974 | 66.90 | 2 | 808.2 | 2.8 |
| 2 10 −3 | 1.3942 | 67.08 | 2 | 867.1 | 3.2 |
| 2 −2 10 | 1.3850 | 67.58 | 2 | 876.4 | 3.2 |
| 2 4 10 | 1.3842 | 67.63 | 2 | 830.9 | 2.9 |
| −2 2 10 | 1.3823 | 67.73 | 2 | 795.9 | 2.6 |
| 2 4 −10 | 1.3777 | 67.99 | 2 | 793.3 | 2.6 |

### Limits

As a test, six supercells were drawn from the harmonic phonons' own distribution of displacements, with zero-point motion. This is the rms force that the harmonic constants miss in them, as a share of the whole, at the first of 100, 300 and 600 K where it passes 40%. A large share need not shift an element's mean frequency much.

| T (K) | All atoms of S11 | V | Sr | Po |
| --- | --- | --- | --- | --- |
| 600 | 41% | 44% | 40% | 39% |

Texture, absorption, anomalous scattering and diffuse scattering are left out. The peaks' angles have no error bar, since PET-MAD's relaxed structure is too far from DFT's for their lines to be compared. For these phonons DFT's structure of S11 was relaxed afresh in PET-MAD, which changed it by −0.5% in volume and up to 0.82 Å in an atom's place. Only the thermal motion and expansion come from the result, which can differ from the search's structure too. In S11 41% of the rms force at 600 K isn't harmonic, so its values at that temperature and above are rough. No separate long-range electric term is added to the phonons, so the splitting of longitudinal from transverse optical modes is missing at Γ and rough near it. No neutron scattering length is tabulated for Po in pymatgen, so there is no neutron pattern.

## Local structure and the atoms' vibrations of polymorph S11

The potential here is PET-MAD (pet-mad-s v1.6.0), an open one that learned r²SCAN and covers these elements. It has no spin–orbit coupling, and no bar covers that. Po is given a mass of 208.98, and the heat and damage of radioactive decay are left out.

Total scattering and X-ray absorption fine structure see distances between atoms, blurred by vibration. Neighbours tend to move together, so the blur is less than their separate motions would give. For two atoms joined by the unit vector d, the mean square relative displacement is σ² = d·U₁·d + d·U₂·d − 2⟨(d·u₁)(d·u₂)⟩, where U is an atom's own mean square displacement and the last term is summed over all the phonons with their phases.

### Polymorph S11

The phonons are PET-MAD's, from a supercell of 240 atoms and a mesh of 8×6×6 wave vectors. Distances are those of its static structure, with no thermal expansion.

#### Near contacts

Each row is a set of contacts that symmetry makes equal, in the first shell of its two elements. Two elements are listed if their shortest distance is within 1.25 times the larger of their nearest-neighbour distances. A shell ends at the widest gap in their distances that begins within 1.35 times the shortest. σ² is in Å². The last column is the share of the two atoms' separate motion at 300 K that their moving together removes.

| Pair | Length (Å) | In the primitive cell | σ² at 20 K | σ² at 100 K | σ² at 200 K | σ² at 300 K | σ² at 450 K | σ² at 600 K | Correlation |
| --- | --- | --- | --- | --- | --- | --- | --- | --- | --- |
| V–V | 2.192 | 1 | 0.0022 | 0.0026 | 0.0034 | 0.0046 | 0.0064 | 0.0084 | 90% |
| V–V | 2.202 | 1 | 0.0020 | 0.0022 | 0.0027 | 0.0035 | 0.0048 | 0.0062 | 92% |
| V–V | 2.215 | 1 | 0.0019 | 0.0021 | 0.0026 | 0.0034 | 0.0046 | 0.0060 | 90% |
| V–V | 2.217 | 1 | 0.0022 | 0.0026 | 0.0036 | 0.0048 | 0.0067 | 0.0087 | 89% |
| V–V | 2.304 | 1 | 0.0030 | 0.0040 | 0.0060 | 0.0084 | 0.0122 | 0.0161 | 79% |
| V–V | 2.470 | 1 | 0.0036 | 0.0047 | 0.0074 | 0.0105 | 0.0153 | 0.0202 | 60% |
| Sr–V | 4.031 | 1 | 0.0043 | 0.0075 | 0.0132 | 0.0194 | 0.0287 | 0.0381 | 40% |
| Sr–V | 4.054 | 1 | 0.0042 | 0.0072 | 0.0127 | 0.0185 | 0.0275 | 0.0365 | 37% |
| Sr–V | 4.098 | 1 | 0.0045 | 0.0090 | 0.0163 | 0.0239 | 0.0355 | 0.0472 | 26% |
| Sr–V | 4.114 | 1 | 0.0043 | 0.0085 | 0.0153 | 0.0224 | 0.0333 | 0.0442 | 31% |
| Sr–V | 4.137 | 1 | 0.0044 | 0.0088 | 0.0159 | 0.0233 | 0.0346 | 0.0460 | 27% |
| Sr–V | 4.165 | 1 | 0.0045 | 0.0091 | 0.0166 | 0.0244 | 0.0363 | 0.0482 | 27% |
| Sr–V | 4.171 | 1 | 0.0043 | 0.0083 | 0.0149 | 0.0219 | 0.0325 | 0.0432 | 31% |
| Sr–V | 4.178 | 1 | 0.0044 | 0.0087 | 0.0158 | 0.0232 | 0.0344 | 0.0457 | 27% |
| Sr–V | 4.198 | 1 | 0.0045 | 0.0088 | 0.0160 | 0.0236 | 0.0350 | 0.0465 | 26% |
| Sr–V | 4.206 | 1 | 0.0044 | 0.0086 | 0.0156 | 0.0229 | 0.0340 | 0.0452 | 27% |
| Sr–V | 4.210 | 1 | 0.0047 | 0.0097 | 0.0177 | 0.0261 | 0.0388 | 0.0515 | 22% |
| Sr–V | 4.219 | 1 | 0.0045 | 0.0091 | 0.0166 | 0.0244 | 0.0362 | 0.0481 | 26% |
| Sr–V | 4.220 | 1 | 0.0047 | 0.0096 | 0.0176 | 0.0259 | 0.0385 | 0.0512 | 23% |
| Sr–V | 4.235 | 1 | 0.0045 | 0.0091 | 0.0166 | 0.0244 | 0.0363 | 0.0482 | 28% |
| Sr–V | 4.238 | 1 | 0.0045 | 0.0090 | 0.0163 | 0.0240 | 0.0357 | 0.0474 | 25% |
| Sr–V | 4.269 | 1 | 0.0048 | 0.0100 | 0.0184 | 0.0271 | 0.0404 | 0.0537 | 29% |
| Sr–V | 4.276 | 1 | 0.0048 | 0.0102 | 0.0187 | 0.0276 | 0.0411 | 0.0546 | 16% |
| Sr–V | 4.325 | 1 | 0.0046 | 0.0093 | 0.0170 | 0.0250 | 0.0371 | 0.0493 | 26% |
| Sr–V | 4.358 | 1 | 0.0057 | 0.0140 | 0.0263 | 0.0390 | 0.0582 | 0.0774 | 16% |
| Sr–V | 4.366 | 1 | 0.0047 | 0.0095 | 0.0172 | 0.0253 | 0.0377 | 0.0501 | 20% |
| Sr–V | 4.368 | 1 | 0.0053 | 0.0121 | 0.0224 | 0.0332 | 0.0494 | 0.0657 | 19% |
| Sr–V | 4.490 | 1 | 0.0046 | 0.0084 | 0.0151 | 0.0221 | 0.0328 | 0.0435 | 30% |
| Sr–V | 4.553 | 1 | 0.0051 | 0.0108 | 0.0199 | 0.0294 | 0.0437 | 0.0581 | 23% |
| Sr–V | 4.641 | 1 | 0.0052 | 0.0112 | 0.0207 | 0.0305 | 0.0454 | 0.0603 | 31% |
| V–Po | 2.606 | 1 | 0.0017 | 0.0020 | 0.0029 | 0.0039 | 0.0056 | 0.0074 | 88% |
| V–Po | 2.671 | 1 | 0.0019 | 0.0023 | 0.0033 | 0.0046 | 0.0066 | 0.0087 | 88% |
| V–Po | 2.677 | 1 | 0.0018 | 0.0022 | 0.0033 | 0.0046 | 0.0066 | 0.0087 | 80% |
| V–Po | 2.682 | 1 | 0.0019 | 0.0023 | 0.0034 | 0.0048 | 0.0069 | 0.0091 | 79% |
| V–Po | 2.684 | 1 | 0.0019 | 0.0024 | 0.0036 | 0.0050 | 0.0072 | 0.0095 | 83% |
| V–Po | 2.684 | 1 | 0.0019 | 0.0024 | 0.0036 | 0.0050 | 0.0072 | 0.0094 | 81% |
| V–Po | 2.691 | 1 | 0.0019 | 0.0024 | 0.0035 | 0.0049 | 0.0071 | 0.0094 | 79% |
| V–Po | 2.691 | 1 | 0.0019 | 0.0024 | 0.0036 | 0.0051 | 0.0073 | 0.0096 | 79% |
| V–Po | 2.696 | 1 | 0.0018 | 0.0022 | 0.0033 | 0.0045 | 0.0065 | 0.0086 | 85% |
| V–Po | 2.698 | 1 | 0.0019 | 0.0023 | 0.0034 | 0.0047 | 0.0068 | 0.0089 | 83% |
| V–Po | 2.701 | 1 | 0.0019 | 0.0023 | 0.0034 | 0.0048 | 0.0069 | 0.0090 | 84% |
| V–Po | 2.702 | 1 | 0.0021 | 0.0025 | 0.0038 | 0.0052 | 0.0076 | 0.0100 | 87% |
| V–Po | 2.707 | 1 | 0.0019 | 0.0024 | 0.0037 | 0.0051 | 0.0074 | 0.0098 | 78% |
| V–Po | 2.710 | 1 | 0.0019 | 0.0023 | 0.0033 | 0.0046 | 0.0067 | 0.0088 | 86% |
| V–Po | 2.710 | 1 | 0.0019 | 0.0023 | 0.0035 | 0.0048 | 0.0069 | 0.0091 | 85% |
| V–Po | 2.711 | 1 | 0.0020 | 0.0025 | 0.0037 | 0.0051 | 0.0074 | 0.0098 | 86% |
| V–Po | 2.712 | 1 | 0.0020 | 0.0023 | 0.0034 | 0.0047 | 0.0067 | 0.0089 | 87% |
| V–Po | 2.717 | 1 | 0.0020 | 0.0025 | 0.0038 | 0.0053 | 0.0076 | 0.0101 | 85% |
| V–Po | 2.722 | 1 | 0.0019 | 0.0025 | 0.0038 | 0.0053 | 0.0076 | 0.0100 | 78% |
| V–Po | 2.727 | 1 | 0.0022 | 0.0031 | 0.0049 | 0.0070 | 0.0102 | 0.0135 | 76% |
| V–Po | 2.729 | 1 | 0.0020 | 0.0025 | 0.0037 | 0.0052 | 0.0076 | 0.0100 | 83% |
| V–Po | 2.729 | 1 | 0.0022 | 0.0030 | 0.0048 | 0.0069 | 0.0100 | 0.0133 | 76% |
| V–Po | 2.733 | 1 | 0.0020 | 0.0026 | 0.0039 | 0.0055 | 0.0080 | 0.0105 | 87% |
| V–Po | 2.736 | 1 | 0.0021 | 0.0027 | 0.0041 | 0.0057 | 0.0083 | 0.0110 | 83% |
| V–Po | 2.739 | 1 | 0.0021 | 0.0025 | 0.0038 | 0.0053 | 0.0077 | 0.0102 | 87% |
| V–Po | 2.745 | 1 | 0.0022 | 0.0028 | 0.0043 | 0.0060 | 0.0087 | 0.0115 | 82% |
| V–Po | 2.749 | 1 | 0.0023 | 0.0030 | 0.0048 | 0.0067 | 0.0098 | 0.0130 | 84% |
| V–Po | 2.753 | 1 | 0.0025 | 0.0032 | 0.0051 | 0.0072 | 0.0106 | 0.0140 | 84% |
| V–Po | 2.753 | 1 | 0.0022 | 0.0030 | 0.0047 | 0.0066 | 0.0097 | 0.0128 | 82% |
| V–Po | 2.755 | 1 | 0.0022 | 0.0030 | 0.0047 | 0.0066 | 0.0097 | 0.0128 | 80% |
| V–Po | 2.764 | 1 | 0.0023 | 0.0030 | 0.0048 | 0.0068 | 0.0100 | 0.0132 | 85% |
| V–Po | 2.766 | 1 | 0.0020 | 0.0027 | 0.0042 | 0.0059 | 0.0085 | 0.0112 | 82% |
| V–Po | 2.769 | 1 | 0.0023 | 0.0032 | 0.0051 | 0.0073 | 0.0107 | 0.0142 | 80% |
| V–Po | 2.770 | 1 | 0.0022 | 0.0027 | 0.0042 | 0.0059 | 0.0086 | 0.0113 | 79% |
| V–Po | 2.771 | 1 | 0.0023 | 0.0031 | 0.0049 | 0.0069 | 0.0101 | 0.0134 | 83% |
| V–Po | 2.773 | 1 | 0.0023 | 0.0032 | 0.0052 | 0.0074 | 0.0108 | 0.0143 | 78% |
| V–Po | 2.773 | 1 | 0.0023 | 0.0030 | 0.0048 | 0.0068 | 0.0100 | 0.0132 | 84% |
| V–Po | 2.779 | 1 | 0.0025 | 0.0035 | 0.0056 | 0.0080 | 0.0118 | 0.0156 | 86% |
| V–Po | 2.779 | 1 | 0.0024 | 0.0034 | 0.0056 | 0.0080 | 0.0117 | 0.0155 | 80% |
| V–Po | 2.794 | 1 | 0.0025 | 0.0036 | 0.0058 | 0.0084 | 0.0123 | 0.0162 | 79% |
| V–Po | 2.797 | 1 | 0.0028 | 0.0046 | 0.0080 | 0.0115 | 0.0170 | 0.0226 | 81% |
| V–Po | 2.815 | 1 | 0.0029 | 0.0043 | 0.0072 | 0.0104 | 0.0153 | 0.0203 | 66% |
| V–Po | 2.818 | 1 | 0.0023 | 0.0029 | 0.0046 | 0.0065 | 0.0095 | 0.0126 | 87% |
| V–Po | 2.826 | 1 | 0.0027 | 0.0042 | 0.0072 | 0.0104 | 0.0153 | 0.0202 | 74% |
| V–Po | 2.838 | 1 | 0.0023 | 0.0032 | 0.0050 | 0.0072 | 0.0105 | 0.0138 | 73% |
| V–Po | 2.841 | 1 | 0.0030 | 0.0045 | 0.0076 | 0.0110 | 0.0162 | 0.0215 | 67% |
| V–Po | 2.849 | 1 | 0.0028 | 0.0042 | 0.0072 | 0.0103 | 0.0152 | 0.0202 | 81% |
| V–Po | 2.881 | 1 | 0.0033 | 0.0054 | 0.0095 | 0.0139 | 0.0206 | 0.0274 | 54% |
| V–Po | 2.933 | 1 | 0.0032 | 0.0052 | 0.0090 | 0.0131 | 0.0193 | 0.0256 | 64% |
| V–Po | 2.942 | 1 | 0.0034 | 0.0054 | 0.0094 | 0.0137 | 0.0204 | 0.0270 | 64% |
| Sr–Po | 3.367 | 1 | 0.0027 | 0.0045 | 0.0081 | 0.0119 | 0.0177 | 0.0235 | 63% |
| Sr–Po | 3.387 | 1 | 0.0029 | 0.0053 | 0.0097 | 0.0142 | 0.0212 | 0.0281 | 63% |
| Sr–Po | 3.391 | 1 | 0.0028 | 0.0048 | 0.0087 | 0.0128 | 0.0191 | 0.0253 | 60% |
| Sr–Po | 3.411 | 1 | 0.0029 | 0.0053 | 0.0097 | 0.0143 | 0.0212 | 0.0282 | 58% |
| Sr–Po | 3.414 | 1 | 0.0031 | 0.0059 | 0.0108 | 0.0159 | 0.0237 | 0.0315 | 62% |
| Sr–Po | 3.418 | 1 | 0.0030 | 0.0055 | 0.0101 | 0.0149 | 0.0222 | 0.0295 | 59% |
| Sr–Po | 3.418 | 1 | 0.0029 | 0.0052 | 0.0095 | 0.0140 | 0.0209 | 0.0277 | 58% |
| Sr–Po | 3.421 | 1 | 0.0029 | 0.0052 | 0.0095 | 0.0140 | 0.0209 | 0.0278 | 56% |
| Sr–Po | 3.432 | 1 | 0.0029 | 0.0054 | 0.0099 | 0.0145 | 0.0216 | 0.0287 | 63% |
| Sr–Po | 3.433 | 1 | 0.0031 | 0.0057 | 0.0105 | 0.0155 | 0.0231 | 0.0307 | 56% |
| Sr–Po | 3.438 | 1 | 0.0031 | 0.0058 | 0.0107 | 0.0157 | 0.0234 | 0.0311 | 54% |
| Sr–Po | 3.439 | 1 | 0.0031 | 0.0057 | 0.0105 | 0.0154 | 0.0230 | 0.0306 | 57% |
| Sr–Po | 3.443 | 1 | 0.0031 | 0.0058 | 0.0106 | 0.0156 | 0.0232 | 0.0309 | 55% |
| Sr–Po | 3.447 | 1 | 0.0033 | 0.0063 | 0.0117 | 0.0173 | 0.0257 | 0.0342 | 58% |
| Sr–Po | 3.448 | 1 | 0.0030 | 0.0058 | 0.0108 | 0.0159 | 0.0236 | 0.0314 | 53% |
| Sr–Po | 3.453 | 1 | 0.0031 | 0.0058 | 0.0106 | 0.0156 | 0.0232 | 0.0309 | 57% |
| Sr–Po | 3.453 | 1 | 0.0032 | 0.0061 | 0.0112 | 0.0166 | 0.0247 | 0.0329 | 54% |
| Sr–Po | 3.453 | 1 | 0.0031 | 0.0059 | 0.0109 | 0.0161 | 0.0240 | 0.0319 | 55% |
| Sr–Po | 3.461 | 1 | 0.0031 | 0.0059 | 0.0108 | 0.0159 | 0.0237 | 0.0315 | 54% |
| Sr–Po | 3.462 | 1 | 0.0030 | 0.0056 | 0.0102 | 0.0150 | 0.0224 | 0.0297 | 51% |
| Sr–Po | 3.469 | 1 | 0.0030 | 0.0056 | 0.0103 | 0.0152 | 0.0226 | 0.0301 | 53% |
| Sr–Po | 3.470 | 1 | 0.0031 | 0.0061 | 0.0113 | 0.0166 | 0.0248 | 0.0329 | 54% |
| Sr–Po | 3.475 | 1 | 0.0030 | 0.0057 | 0.0104 | 0.0153 | 0.0228 | 0.0304 | 53% |
| Sr–Po | 3.478 | 1 | 0.0031 | 0.0058 | 0.0107 | 0.0158 | 0.0235 | 0.0312 | 48% |
| Sr–Po | 3.479 | 1 | 0.0031 | 0.0061 | 0.0113 | 0.0167 | 0.0249 | 0.0332 | 53% |
| Sr–Po | 3.480 | 1 | 0.0033 | 0.0065 | 0.0120 | 0.0177 | 0.0264 | 0.0351 | 52% |
| Sr–Po | 3.483 | 1 | 0.0034 | 0.0067 | 0.0125 | 0.0185 | 0.0275 | 0.0366 | 51% |
| Sr–Po | 3.483 | 1 | 0.0031 | 0.0061 | 0.0112 | 0.0165 | 0.0246 | 0.0327 | 49% |
| Sr–Po | 3.484 | 1 | 0.0031 | 0.0061 | 0.0113 | 0.0166 | 0.0248 | 0.0329 | 47% |
| Sr–Po | 3.485 | 1 | 0.0032 | 0.0063 | 0.0116 | 0.0172 | 0.0256 | 0.0340 | 50% |
| Sr–Po | 3.488 | 1 | 0.0031 | 0.0058 | 0.0106 | 0.0157 | 0.0234 | 0.0311 | 50% |
| Sr–Po | 3.490 | 1 | 0.0035 | 0.0070 | 0.0130 | 0.0192 | 0.0286 | 0.0380 | 49% |
| Sr–Po | 3.497 | 1 | 0.0032 | 0.0064 | 0.0119 | 0.0176 | 0.0262 | 0.0349 | 51% |
| Sr–Po | 3.497 | 1 | 0.0034 | 0.0067 | 0.0124 | 0.0183 | 0.0272 | 0.0362 | 48% |
| Sr–Po | 3.501 | 1 | 0.0032 | 0.0064 | 0.0118 | 0.0174 | 0.0260 | 0.0345 | 48% |
| Sr–Po | 3.504 | 1 | 0.0032 | 0.0064 | 0.0118 | 0.0174 | 0.0260 | 0.0345 | 48% |
| Sr–Po | 3.508 | 1 | 0.0032 | 0.0063 | 0.0117 | 0.0173 | 0.0258 | 0.0344 | 48% |
| Sr–Po | 3.510 | 1 | 0.0032 | 0.0063 | 0.0117 | 0.0173 | 0.0258 | 0.0343 | 44% |
| Sr–Po | 3.513 | 1 | 0.0036 | 0.0074 | 0.0139 | 0.0205 | 0.0306 | 0.0408 | 48% |
| Sr–Po | 3.517 | 1 | 0.0034 | 0.0067 | 0.0124 | 0.0184 | 0.0274 | 0.0365 | 47% |
| Sr–Po | 3.522 | 1 | 0.0034 | 0.0068 | 0.0127 | 0.0187 | 0.0279 | 0.0371 | 45% |
| Sr–Po | 3.536 | 1 | 0.0037 | 0.0078 | 0.0146 | 0.0216 | 0.0323 | 0.0429 | 47% |
| Sr–Po | 3.536 | 1 | 0.0031 | 0.0061 | 0.0113 | 0.0167 | 0.0249 | 0.0331 | 49% |
| Sr–Po | 3.537 | 1 | 0.0033 | 0.0068 | 0.0127 | 0.0188 | 0.0281 | 0.0374 | 45% |
| Sr–Po | 3.537 | 1 | 0.0031 | 0.0059 | 0.0109 | 0.0161 | 0.0240 | 0.0319 | 47% |
| Sr–Po | 3.538 | 1 | 0.0031 | 0.0061 | 0.0113 | 0.0166 | 0.0248 | 0.0329 | 48% |
| Sr–Po | 3.539 | 1 | 0.0036 | 0.0078 | 0.0146 | 0.0216 | 0.0322 | 0.0428 | 37% |
| Sr–Po | 3.539 | 1 | 0.0034 | 0.0071 | 0.0132 | 0.0196 | 0.0292 | 0.0388 | 45% |
| Sr–Po | 3.541 | 1 | 0.0033 | 0.0067 | 0.0124 | 0.0184 | 0.0274 | 0.0364 | 50% |
| Sr–Po | 3.541 | 1 | 0.0036 | 0.0074 | 0.0139 | 0.0206 | 0.0307 | 0.0408 | 41% |
| Sr–Po | 3.542 | 1 | 0.0032 | 0.0065 | 0.0120 | 0.0177 | 0.0264 | 0.0351 | 50% |
| Sr–Po | 3.546 | 1 | 0.0035 | 0.0071 | 0.0132 | 0.0196 | 0.0292 | 0.0389 | 42% |
| Sr–Po | 3.550 | 1 | 0.0031 | 0.0061 | 0.0112 | 0.0165 | 0.0246 | 0.0327 | 48% |
| Sr–Po | 3.550 | 1 | 0.0035 | 0.0074 | 0.0139 | 0.0205 | 0.0306 | 0.0407 | 40% |
| Sr–Po | 3.552 | 1 | 0.0032 | 0.0064 | 0.0119 | 0.0176 | 0.0263 | 0.0349 | 46% |
| Sr–Po | 3.552 | 1 | 0.0032 | 0.0062 | 0.0115 | 0.0169 | 0.0252 | 0.0335 | 47% |
| Sr–Po | 3.552 | 1 | 0.0032 | 0.0061 | 0.0113 | 0.0167 | 0.0249 | 0.0331 | 47% |
| Sr–Po | 3.552 | 1 | 0.0034 | 0.0070 | 0.0130 | 0.0192 | 0.0286 | 0.0381 | 40% |
| Sr–Po | 3.556 | 1 | 0.0036 | 0.0076 | 0.0142 | 0.0211 | 0.0315 | 0.0419 | 40% |
| Sr–Po | 3.560 | 1 | 0.0036 | 0.0078 | 0.0147 | 0.0218 | 0.0325 | 0.0432 | 39% |
| Sr–Po | 3.562 | 1 | 0.0032 | 0.0063 | 0.0117 | 0.0173 | 0.0257 | 0.0342 | 44% |
| Sr–Po | 3.564 | 1 | 0.0034 | 0.0071 | 0.0132 | 0.0196 | 0.0292 | 0.0389 | 48% |
| Sr–Po | 3.565 | 1 | 0.0034 | 0.0070 | 0.0131 | 0.0194 | 0.0289 | 0.0384 | 46% |
| Sr–Po | 3.566 | 1 | 0.0032 | 0.0062 | 0.0115 | 0.0170 | 0.0254 | 0.0337 | 47% |
| Sr–Po | 3.566 | 1 | 0.0038 | 0.0082 | 0.0155 | 0.0230 | 0.0343 | 0.0456 | 41% |
| Sr–Po | 3.567 | 1 | 0.0035 | 0.0073 | 0.0136 | 0.0201 | 0.0300 | 0.0399 | 40% |
| Sr–Po | 3.569 | 1 | 0.0035 | 0.0072 | 0.0134 | 0.0198 | 0.0295 | 0.0393 | 46% |
| Sr–Po | 3.570 | 1 | 0.0032 | 0.0063 | 0.0117 | 0.0173 | 0.0258 | 0.0343 | 47% |
| Sr–Po | 3.574 | 1 | 0.0033 | 0.0066 | 0.0123 | 0.0182 | 0.0272 | 0.0362 | 44% |
| Sr–Po | 3.584 | 1 | 0.0034 | 0.0070 | 0.0130 | 0.0192 | 0.0286 | 0.0381 | 46% |
| Sr–Po | 3.588 | 1 | 0.0034 | 0.0070 | 0.0131 | 0.0194 | 0.0289 | 0.0384 | 44% |
| Sr–Po | 3.588 | 1 | 0.0033 | 0.0066 | 0.0123 | 0.0182 | 0.0271 | 0.0361 | 43% |
| Sr–Po | 3.589 | 1 | 0.0037 | 0.0080 | 0.0150 | 0.0222 | 0.0331 | 0.0441 | 37% |
| Sr–Po | 3.589 | 1 | 0.0032 | 0.0064 | 0.0119 | 0.0176 | 0.0263 | 0.0350 | 44% |
| Sr–Po | 3.591 | 1 | 0.0033 | 0.0068 | 0.0126 | 0.0186 | 0.0277 | 0.0369 | 44% |
| Sr–Po | 3.597 | 1 | 0.0034 | 0.0070 | 0.0130 | 0.0193 | 0.0287 | 0.0382 | 44% |
| Sr–Po | 3.599 | 1 | 0.0032 | 0.0065 | 0.0121 | 0.0179 | 0.0267 | 0.0356 | 42% |
| Sr–Po | 3.599 | 1 | 0.0033 | 0.0067 | 0.0125 | 0.0184 | 0.0274 | 0.0365 | 44% |
| Sr–Po | 3.600 | 1 | 0.0034 | 0.0070 | 0.0131 | 0.0193 | 0.0288 | 0.0383 | 43% |
| Sr–Po | 3.609 | 1 | 0.0034 | 0.0071 | 0.0132 | 0.0195 | 0.0291 | 0.0387 | 43% |
| Sr–Po | 3.610 | 1 | 0.0039 | 0.0088 | 0.0167 | 0.0248 | 0.0370 | 0.0492 | 31% |
| Sr–Po | 3.611 | 1 | 0.0034 | 0.0071 | 0.0133 | 0.0197 | 0.0294 | 0.0391 | 43% |
| Sr–Po | 3.611 | 1 | 0.0034 | 0.0070 | 0.0131 | 0.0194 | 0.0290 | 0.0385 | 42% |
| Sr–Po | 3.613 | 1 | 0.0034 | 0.0071 | 0.0133 | 0.0197 | 0.0293 | 0.0390 | 41% |
| Sr–Po | 3.614 | 1 | 0.0035 | 0.0073 | 0.0137 | 0.0203 | 0.0303 | 0.0403 | 42% |
| Sr–Po | 3.615 | 1 | 0.0035 | 0.0073 | 0.0136 | 0.0202 | 0.0301 | 0.0401 | 40% |
| Sr–Po | 3.616 | 1 | 0.0035 | 0.0072 | 0.0135 | 0.0200 | 0.0299 | 0.0397 | 40% |
| Sr–Po | 3.617 | 1 | 0.0034 | 0.0072 | 0.0134 | 0.0198 | 0.0296 | 0.0394 | 43% |
| Sr–Po | 3.622 | 1 | 0.0035 | 0.0074 | 0.0138 | 0.0204 | 0.0304 | 0.0404 | 41% |
| Sr–Po | 3.625 | 1 | 0.0036 | 0.0078 | 0.0147 | 0.0218 | 0.0325 | 0.0432 | 41% |
| Sr–Po | 3.628 | 1 | 0.0035 | 0.0073 | 0.0137 | 0.0202 | 0.0301 | 0.0401 | 41% |
| Sr–Po | 3.630 | 1 | 0.0036 | 0.0077 | 0.0144 | 0.0214 | 0.0319 | 0.0424 | 39% |
| Sr–Po | 3.631 | 1 | 0.0036 | 0.0077 | 0.0144 | 0.0213 | 0.0318 | 0.0423 | 41% |
| Sr–Po | 3.636 | 1 | 0.0036 | 0.0077 | 0.0144 | 0.0213 | 0.0317 | 0.0422 | 39% |
| Sr–Po | 3.638 | 1 | 0.0035 | 0.0073 | 0.0137 | 0.0202 | 0.0302 | 0.0402 | 39% |
| Sr–Po | 3.649 | 1 | 0.0036 | 0.0077 | 0.0145 | 0.0215 | 0.0320 | 0.0426 | 37% |
| Sr–Po | 3.656 | 1 | 0.0036 | 0.0079 | 0.0148 | 0.0219 | 0.0327 | 0.0435 | 39% |
| Sr–Po | 3.658 | 1 | 0.0037 | 0.0082 | 0.0155 | 0.0229 | 0.0342 | 0.0455 | 39% |
| Sr–Po | 3.670 | 1 | 0.0037 | 0.0082 | 0.0155 | 0.0230 | 0.0344 | 0.0457 | 37% |
| Sr–Po | 3.685 | 1 | 0.0037 | 0.0081 | 0.0153 | 0.0226 | 0.0337 | 0.0449 | 34% |
| Sr–Po | 3.685 | 1 | 0.0040 | 0.0092 | 0.0174 | 0.0258 | 0.0385 | 0.0513 | 36% |
| Sr–Po | 3.686 | 1 | 0.0037 | 0.0080 | 0.0150 | 0.0223 | 0.0333 | 0.0443 | 35% |
| Sr–Po | 3.688 | 1 | 0.0038 | 0.0086 | 0.0163 | 0.0241 | 0.0360 | 0.0479 | 34% |
| Sr–Po | 3.703 | 1 | 0.0042 | 0.0098 | 0.0187 | 0.0278 | 0.0415 | 0.0552 | 29% |
| Sr–Po | 3.741 | 1 | 0.0045 | 0.0116 | 0.0222 | 0.0330 | 0.0494 | 0.0658 | 17% |
| Sr–Po | 3.772 | 1 | 0.0043 | 0.0104 | 0.0198 | 0.0294 | 0.0440 | 0.0585 | 29% |
| Sr–Po | 3.803 | 1 | 0.0051 | 0.0143 | 0.0277 | 0.0412 | 0.0617 | 0.0821 | 6% |
| Sr–Po | 4.195 | 1 | 0.0055 | 0.0161 | 0.0312 | 0.0465 | 0.0695 | 0.0926 | −5% |

Where a shell is narrow, a measurement sees its thermal σ² and the static variance of its lengths added together. By kind, and split at any gap of over 0.2 Å, these are:

| Pair | Contacts in the primitive cell | Mean length (Å) | Static variance (Å²) | Thermal σ² at 20 K (Å²) | At 300 K | Range of lengths (Å) | Range of σ² at 300 K |
| --- | --- | --- | --- | --- | --- | --- | --- |
| V–V | 6 | 2.267 | 0.0096 | 0.0025 | 0.0059 | 2.192 to 2.470 | 0.0034 to 0.0105 |
| Sr–V | 24 | 4.255 | 0.0215 | 0.0046 | 0.0253 | 4.031 to 4.641 | 0.0185 to 0.0390 |
| V–Po | 50 | 2.752 | 0.0042 | 0.0022 | 0.0068 | 2.606 to 2.942 | 0.0039 to 0.0139 |
| Sr–Po from 3.37 Å | 107 | 3.548 | 0.0073 | 0.0034 | 0.0190 | 3.367 to 3.803 | 0.0119 to 0.0412 |
| Sr–Po from 4.20 Å | 1 | 4.195 | 0.0000 | 0.0055 | 0.0465 | 4.195 to 4.195 | 0.0465 to 0.0465 |

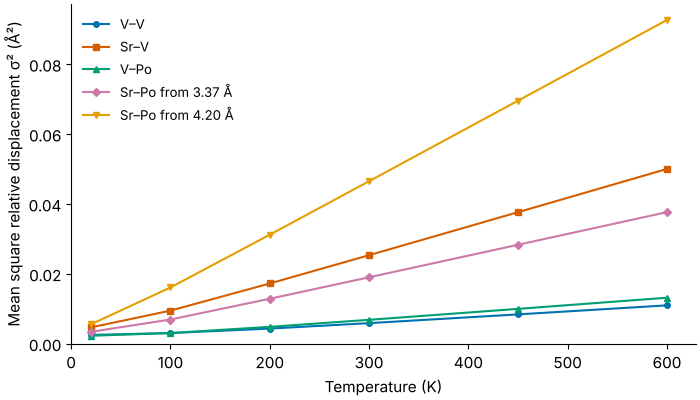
The mean σ² of each kind of near contact in S11. A stiff bond has a small value that rises slowly.

#### Pair distribution

Every pair within 13.5 Å adds a Gaussian of variance σ² at its distance. With ρᵢⱼ(r) the pairs of two elements per Å and per atom, each counted from both of its atoms, ρ the atoms per Å³ and w an element's weight, G(r) = Σ wᵢ·wⱼ·ρᵢⱼ(r)/(⟨w⟩²·r) − 4πr·ρ. Here ρ = 1/32.656. For X-rays w is taken as the atomic number. At 300 K, in 1/Å²:

| r (Å) | X-rays |
| --- | --- |
| 1.20 | −0.46 |
| 1.30 | −0.50 |
| 1.40 | −0.54 |
| 1.50 | −0.58 |
| 1.60 | −0.62 |
| 1.70 | −0.65 |
| 1.80 | −0.69 |
| 1.90 | −0.73 |
| 2.00 | −0.77 |
| 2.10 | −0.79 |
| 2.20 | −0.79 |
| 2.30 | −0.86 |
| 2.40 | −0.91 |
| 2.50 | −0.92 |
| 2.60 | −0.58 |
| 2.70 | 0.19 |
| 2.80 | −0.12 |
| 2.90 | −0.74 |
| 3.00 | −0.98 |
| 3.10 | −0.87 |
| 3.20 | −0.29 |
| 3.30 | 0.63 |
| 3.40 | 1.35 |
| 3.50 | 1.50 |
| 3.60 | 1.09 |
| 3.70 | 0.45 |
| 3.80 | 0.00 |
| 3.90 | −0.08 |
| 4.00 | 0.20 |
| 4.10 | 0.76 |
| 4.20 | 1.38 |
| 4.30 | 1.73 |
| 4.40 | 1.59 |
| 4.50 | 1.19 |
| 4.60 | 0.90 |
| 4.70 | 0.66 |
| 4.80 | 0.21 |
| 4.90 | −0.41 |
| 5.00 | −0.91 |
| 5.10 | −1.29 |
| 5.20 | −1.51 |
| 5.30 | −1.53 |
| 5.40 | −1.42 |
| 5.50 | −1.34 |
| 5.60 | −1.32 |
| 5.70 | −1.17 |
| 5.80 | −0.88 |
| 5.90 | −0.65 |
| 6.00 | −0.60 |
| 6.10 | −0.57 |
| 6.20 | −0.23 |
| 6.30 | 0.64 |
| 6.40 | 1.74 |
| 6.50 | 2.50 |
| 6.60 | 2.51 |
| 6.70 | 1.78 |
| 6.80 | 0.58 |
| 6.90 | −0.57 |
| 7.00 | −1.29 |
| 7.10 | −1.55 |
| 7.20 | −1.39 |
| 7.30 | −0.84 |
| 7.40 | −0.08 |
| 7.50 | 0.51 |
| 7.60 | 0.74 |
| 7.70 | 0.81 |
| 7.80 | 1.06 |
| 7.90 | 1.48 |
| 8.00 | 1.74 |

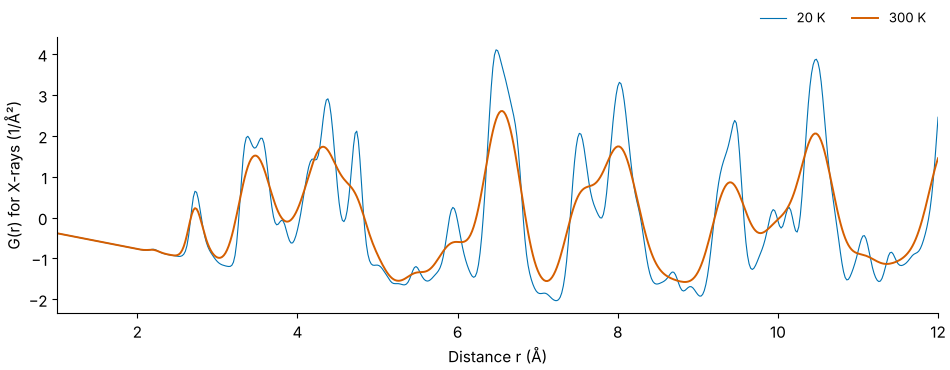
The reduced pair distribution function of S11 at 20 and 300 K, weighted for X-rays. The peaks' widths come from harmonic vibration alone, with no instrument's blur.

#### Kinetic energies and isotopes

An atom's kinetic energy K is half of its share of every mode's energy, and its mean force constant is its mass times its mean square angular frequency. K exceeds the classical 3kT/2 by an amount that, when hot, goes as the force constant over the mass, so among one element's sites the stiffest draws the heavy isotopes most. Modes too soft to count elsewhere are given their classical energy here. For a nominal isotope one unit heavier than the element's mean mass m, whether or not it has one, ln β = (K/kT − 3/2)/(m + 1), to first order in the mass. For the first site below at 300 K that is (40.850/25.852 − 1.5)/(50.94 + 1) = 1.54×10⁻³. Between two phases at equilibrium the difference of their 1000 ln β is the vibrational part of the fractionation, per thousand. In the heaviest elements the nucleus's size matters more.

| Element | Atoms | Nearest neighbour (Å) | K at 20 K (meV) | K at 300 K | K at 600 K | Force constant (N/m) | 1000 ln β at 300 K | At 600 K |
| --- | --- | --- | --- | --- | --- | --- | --- | --- |
| V | 1 | 2.653 | 14.972 | 40.850 | 78.602 | 85 | 1.54 | 0.39 |
| V | 1 | 2.470 | 15.800 | 41.099 | 78.730 | 95 | 1.73 | 0.44 |
| V | 1 | 2.217 | 19.396 | 42.389 | 79.398 | 150 | 2.69 | 0.69 |
| V | 1 | 2.215 | 21.560 | 43.167 | 79.803 | 183 | 3.27 | 0.84 |
| V | 1 | 2.202 | 21.685 | 43.216 | 79.828 | 185 | 3.30 | 0.85 |
| V | 1 | 2.202 | 20.962 | 42.963 | 79.697 | 174 | 3.12 | 0.80 |
| V | 1 | 2.304 | 20.427 | 42.664 | 79.535 | 161 | 2.89 | 0.74 |
| V | 1 | 2.217 | 20.790 | 42.904 | 79.666 | 172 | 3.07 | 0.79 |
| V | 1 | 2.192 | 20.229 | 42.668 | 79.542 | 162 | 2.90 | 0.74 |
| V | 1 | 2.192 | 18.757 | 42.158 | 79.278 | 140 | 2.52 | 0.64 |
| V | 1 | 2.215 | 22.020 | 43.361 | 79.905 | 191 | 3.41 | 0.87 |
| V | 1 | 2.304 | 18.015 | 41.793 | 79.086 | 124 | 2.25 | 0.57 |
| Sr | 1 | 3.438 | 8.878 | 39.486 | 77.911 | 49 | 0.31 | 0.08 |
| Sr | 1 | 3.418 | 8.274 | 39.403 | 77.869 | 44 | 0.27 | 0.07 |
| Sr | 1 | 3.367 | 8.133 | 39.379 | 77.857 | 42 | 0.26 | 0.07 |
| Sr | 1 | 3.411 | 8.397 | 39.415 | 77.875 | 44 | 0.28 | 0.07 |
| Sr | 1 | 3.414 | 7.868 | 39.336 | 77.836 | 39 | 0.24 | 0.06 |
| Sr | 1 | 3.387 | 8.240 | 39.386 | 77.861 | 42 | 0.27 | 0.07 |
| Sr | 1 | 3.453 | 8.014 | 39.356 | 77.846 | 40 | 0.25 | 0.06 |
| Sr | 1 | 3.421 | 8.446 | 39.421 | 77.878 | 45 | 0.28 | 0.07 |
| Sr | 1 | 3.391 | 8.601 | 39.444 | 77.890 | 46 | 0.29 | 0.07 |
| Sr | 1 | 3.439 | 8.467 | 39.421 | 77.879 | 45 | 0.28 | 0.07 |
| Sr | 1 | 3.418 | 8.476 | 39.426 | 77.881 | 45 | 0.28 | 0.07 |
| Sr | 1 | 3.443 | 8.291 | 39.395 | 77.865 | 43 | 0.27 | 0.07 |
| Po | 1 | 3.298 | 6.055 | 39.107 | 77.721 | 55 | not calculated | not calculated |
| Po | 1 | 3.318 | 6.197 | 39.123 | 77.729 | 57 | not calculated | not calculated |
| Po | 1 | 2.671 | 6.944 | 39.332 | 77.835 | 93 | not calculated | not calculated |
| Po | 1 | 2.702 | 7.129 | 39.393 | 77.866 | 103 | not calculated | not calculated |
| Po | 1 | 2.701 | 6.996 | 39.354 | 77.847 | 97 | not calculated | not calculated |
| Po | 1 | 2.733 | 7.348 | 39.400 | 77.869 | 104 | not calculated | not calculated |
| Po | 1 | 2.707 | 6.557 | 39.203 | 77.769 | 71 | not calculated | not calculated |
| Po | 1 | 2.881 | 5.829 | 39.079 | 77.707 | 50 | not calculated | not calculated |
| Po | 1 | 2.727 | 6.191 | 39.154 | 77.745 | 63 | not calculated | not calculated |
| Po | 1 | 2.838 | 6.346 | 39.158 | 77.747 | 63 | not calculated | not calculated |
| Po | 1 | 3.285 | 5.727 | 39.069 | 77.702 | 48 | not calculated | not calculated |
| Po | 1 | 3.304 | 6.005 | 39.099 | 77.717 | 53 | not calculated | not calculated |
| Po | 1 | 3.297 | 5.951 | 39.093 | 77.714 | 52 | not calculated | not calculated |
| Po | 1 | 3.297 | 6.024 | 39.103 | 77.719 | 54 | not calculated | not calculated |
| Po | 1 | 2.710 | 7.078 | 39.385 | 77.863 | 102 | not calculated | not calculated |
| Po | 1 | 2.712 | 7.181 | 39.366 | 77.853 | 99 | not calculated | not calculated |
| Po | 1 | 2.684 | 6.819 | 39.331 | 77.835 | 93 | not calculated | not calculated |
| Po | 1 | 2.606 | 6.686 | 39.308 | 77.824 | 89 | not calculated | not calculated |
| Po | 1 | 2.815 | 6.124 | 39.125 | 77.730 | 58 | not calculated | not calculated |
| Po | 1 | 2.691 | 6.394 | 39.183 | 77.759 | 67 | not calculated | not calculated |
| Po | 1 | 2.722 | 6.291 | 39.165 | 77.750 | 64 | not calculated | not calculated |
| Po | 1 | 2.682 | 6.405 | 39.185 | 77.761 | 68 | not calculated | not calculated |
| Po | 1 | 3.328 | 5.874 | 39.081 | 77.708 | 50 | not calculated | not calculated |
| Po | 1 | 3.285 | 5.784 | 39.073 | 77.704 | 49 | not calculated | not calculated |
| Po | 1 | 3.318 | 6.089 | 39.109 | 77.722 | 55 | not calculated | not calculated |
| Po | 1 | 3.331 | 6.173 | 39.120 | 77.727 | 57 | not calculated | not calculated |
| Po | 1 | 2.739 | 7.158 | 39.368 | 77.853 | 99 | not calculated | not calculated |
| Po | 1 | 2.696 | 7.029 | 39.367 | 77.853 | 99 | not calculated | not calculated |
| Po | 1 | 2.729 | 7.649 | 39.425 | 77.882 | 108 | not calculated | not calculated |
| Po | 1 | 2.698 | 6.899 | 39.347 | 77.843 | 95 | not calculated | not calculated |
| Po | 1 | 2.691 | 6.458 | 39.193 | 77.764 | 69 | not calculated | not calculated |
| Po | 1 | 2.729 | 6.299 | 39.166 | 77.751 | 65 | not calculated | not calculated |
| Po | 1 | 2.677 | 6.327 | 39.182 | 77.759 | 68 | not calculated | not calculated |
| Po | 1 | 2.684 | 6.205 | 39.164 | 77.750 | 64 | not calculated | not calculated |
| Po | 1 | 3.307 | 6.001 | 39.098 | 77.716 | 53 | not calculated | not calculated |
| Po | 1 | 3.307 | 6.064 | 39.106 | 77.720 | 54 | not calculated | not calculated |

### Limits

As a test, six supercells were drawn from the harmonic phonons' own distribution of displacements, with zero-point motion. This is the rms force that the harmonic constants miss in them, as a share of the whole, at the first of 100, 300 and 600 K where it passes 40%. A large share need not shift an element's mean frequency much.

| T (K) | All atoms of S11 | V | Sr | Po |
| --- | --- | --- | --- | --- |
| 600 | 41% | 44% | 40% | 39% |

The motion is harmonic, so the peaks are symmetric. These values have no error bar of their own. For these phonons DFT's structure of S11 was relaxed afresh in PET-MAD, which changed it by −0.5% in volume and up to 0.82 Å in an atom's place. The phonons are those of the result, which can differ from the search's structure too. The potential has no spins, so magnetic order, its heat capacity and its coupling to the lattice are left out. In S11 41% of the rms force at 600 K isn't harmonic, so its values at that temperature and above are rough. No separate long-range electric term is added to the phonons, so the splitting of longitudinal from transverse optical modes is missing at Γ and rough near it. The list of V–V contacts stops at a gap after 2.470 Å. The next, at 2.653 Å, is still a close one, so the count doesn't give the coordination number. No neutron scattering length is tabulated for Po in pymatgen, so no G(r) is given for neutrons.
